# Simulated properties of Co3Mo5F26, polymorph F3

The nominal charges in Co3Mo5F26 are Co +2, Mo +4 and F -1. A structure search gave the polymorphs and their orderings their names. “The learned potential” is the interatomic potential of that search. Our DFT code, like VASP, is a plane-wave DFT code. These logs supplement a report on the compound, whose other calculations supply the inputs that aren't derived here.

F3-1, one ordering of polymorph F3, as relaxed in r²SCAN+rVV10 with no U, in fractional coordinates:
P1; a 7.668, b 7.695, c 9.299, α 112.7, β 112.6, γ 93.8
Co 0.717 0.239 0.479
Co 0.977 0.999 0.999
Co 0.453 0.474 0.950
Mo 0.238 0.760 0.520
Mo 0.974 0.496 0.993
Mo 0.462 0.984 0.968
Mo 0.234 0.256 0.513
Mo 0.719 0.741 0.483
F 0.843 0.369 0.735
F 0.655 0.980 0.489
F 0.476 0.948 0.735
F 0.213 0.791 0.736
F 0.111 0.628 0.262
F 0.284 0.983 0.467
F 0.589 0.107 0.221
F 0.958 0.181 0.471
F 0.231 0.069 0.999
F 0.723 0.928 0.996
F 0.040 0.744 0.997
F 0.910 0.251 0.993
F 0.786 0.506 0.484
F 0.593 0.619 0.236
F 0.459 0.656 0.480
F 0.974 0.819 0.476
F 0.139 0.484 0.471
F 0.424 0.493 0.723
F 0.465 0.287 0.467
F 0.258 0.227 0.723
F 0.545 0.253 0.005
F 0.414 0.749 0.000
F 0.218 0.447 0.997
F 0.737 0.552 0.002
F 0.848 0.866 0.737
F 0.103 0.129 0.256
Co has 6 or 7 F at 1.95–2.19 Å; Mo has 6 or 7 F at 1.90–2.12 Å.
By those neighbours, no two Co share an anion; the Mo polyhedra share corners and edges with one another and form sheets. All the bonds between cations and anions together form a three-dimensional network.

A calculation below may use another cell or other axes, or relax the structure again.

## Magnetism of Co3Mo5F26, polymorph F3

These runs look for the magnetic ground state. They fix a Hubbard U, try several fillings of the open shells, and go on to compare spin orders where there are any to compare.

Starting structure, polymorph F3 (state F3-1), as r²SCAN+rVV10 relaxed it
atoms  volume (Å³ an atom)
34     13.294

Our DFT code, linear response in r²SCAN+U, polymorph F3, in a first state, with U in = Co 4.0 eV, Mo 4.0 eV, cell repeated 1×1×1
Crystal: 34 atoms, lattice volume = 452.007 Å³
Co (atom 26 and its equivalents): n₀ = 7.1390, χ₀ = -0.0346 eV⁻¹, χ = -0.0301 eV⁻¹, U = 4.249 eV
Co (atom 27 and its equivalents): n₀ = 7.1362, χ₀ = -0.0344 eV⁻¹, χ = -0.0300 eV⁻¹, U = 4.253 eV
Co (atom 28 and its equivalents): n₀ = 7.1369, χ₀ = -0.0338 eV⁻¹, χ = -0.0297 eV⁻¹, U = 4.059 eV
Mo (atom 29 and its equivalents): n₀ = 3.6573, χ₀ = -0.2328 eV⁻¹, χ = -0.1395 eV⁻¹, U = 2.869 eV
Mo (atom 30 and its equivalents): n₀ = 3.6745, χ₀ = -0.2378 eV⁻¹, χ = -0.1440 eV⁻¹, U = 2.737 eV
Mo (atom 31 and its equivalents): n₀ = 3.6522, χ₀ = -0.2353 eV⁻¹, χ = -0.1415 eV⁻¹, U = 2.813 eV
Mo (atom 32 and its equivalents): n₀ = 3.6758, χ₀ = -0.2351 eV⁻¹, χ = -0.1411 eV⁻¹, U = 2.832 eV
Mo (atom 33 and its equivalents): n₀ = 3.6834, χ₀ = -0.2386 eV⁻¹, χ = -0.1427 eV⁻¹, U = 2.817 eV

Our DFT code, linear response in r²SCAN+U, polymorph F3, in the lowest state of the search below, with U in = Co 4.19 eV, Mo 2.81 eV, cell repeated 1×1×1
Crystal: 34 atoms, lattice volume = 452.007 Å³
Co (atom 26 and its equivalents): n₀ = 7.1367, χ₀ = -0.0342 eV⁻¹, χ = -0.0298 eV⁻¹, U = 4.267 eV
Co (atom 27 and its equivalents): n₀ = 7.1339, χ₀ = -0.0341 eV⁻¹, χ = -0.0297 eV⁻¹, U = 4.277 eV
Co (atom 28 and its equivalents): n₀ = 7.1346, χ₀ = -0.0333 eV⁻¹, χ = -0.0293 eV⁻¹, U = 4.064 eV
Mo (atom 29 and its equivalents): n₀ = 3.7001, χ₀ = -0.2430 eV⁻¹, χ = -0.1431 eV⁻¹, U = 2.874 eV
Mo (atom 30 and its equivalents): n₀ = 3.7165, χ₀ = -0.2478 eV⁻¹, χ = -0.1478 eV⁻¹, U = 2.725 eV
Mo (atom 31 and its equivalents): n₀ = 3.6942, χ₀ = -0.2442 eV⁻¹, χ = -0.1449 eV⁻¹, U = 2.801 eV
Mo (atom 32 and its equivalents): n₀ = 3.7168, χ₀ = -0.2440 eV⁻¹, χ = -0.1444 eV⁻¹, U = 2.822 eV
Mo (atom 33 and its equivalents): n₀ = 3.7255, χ₀ = -0.2484 eV⁻¹, χ = -0.1463 eV⁻¹, U = 2.808 eV

U by element, polymorph F3. The U used comes from the state before the last search, as the mean over that element's sites, and the last column is how far it moves when recalculated in that search's lowest state
element  U used (eV)  from             change (eV)
Co       4.19         linear response  0.01
Mo       2.81         linear response  0.0

Occupation-matrix control in r²SCAN+U, polymorph F3, Co with 7 electrons: 12 of 12 starts converged (the shell has 10 high-spin fillings), and the lowest 10 are listed
start                            above lowest (eV an ion)  gap (eV)  moments (μB)
↑ z2 xz yz x2-y2 xy, ↓ yz x2-y2  0.0000                    1.81      Co |m| 2.63 to 2.67 Mo |m| 1.07 to 1.17
↑ z2 xz yz x2-y2 xy, ↓ z2 yz     0.0001                    1.81      Co |m| 2.63 to 2.67 Mo |m| 1.07 to 1.17
↑ z2 xz yz x2-y2 xy, ↓ z2 xz     0.0010                    1.80      Co |m| 2.63 to 2.67 Mo |m| 1.07 to 1.17
↑ z2 xz yz x2-y2 xy, ↓ x2-y2 xy  0.0010                    1.80      Co |m| 2.63 to 2.67 Mo |m| 1.07 to 1.17
↑ z2 xz yz x2-y2 xy, ↓ xz x2-y2  0.0010                    1.80      Co |m| 2.63 to 2.67 Mo |m| 1.07 to 1.17
↑ z2 xz yz x2-y2 xy, ↓ yz xy     0.1592                    1.62      Co |m| 2.63 to 2.67 Mo |m| 1.07 to 1.17
↑ z2 xz yz x2-y2 xy, ↓ xz yz     0.2684                    1.94      Co |m| 2.63 to 2.67 Mo |m| 1.07 to 1.17
↑ z2 xz yz x2-y2 xy, ↓ xz xy     0.3197                    1.75      Co |m| 2.63 to 2.68 Mo |m| 1.07 to 1.17
↑ z2 xz yz x2-y2 xy, ↓ z2 xy     0.6028                    1.89      Co |m| 2.62 to 2.67 Mo |m| 1.06 to 1.17
↑ xz yz x2-y2 xy, ↓ xz yz xy     1.0156                    1.88      Co |m| 0.89 to 0.90 Mo |m| 1.07 to 1.17

Occupation-matrix control in r²SCAN+U, polymorph F3, Mo with 2 electrons: 12 of 12 starts converged (the shell has 10 high-spin fillings), and the lowest 10 are listed
start               above lowest (eV an ion)  gap (eV)  moments (μB)
↑ xz xy, ↓ none     0.0000                    1.81      Co |m| 2.63 to 2.67 Mo |m| 1.07 to 1.17
↑ yz xy, ↓ none     0.0000                    1.81      Co |m| 2.63 to 2.67 Mo |m| 1.07 to 1.17
↑ xz yz, ↓ none     0.0000                    1.81      Co |m| 2.63 to 2.67 Mo |m| 1.07 to 1.17
↑ z2 xz, ↓ none     0.0000                    1.81      Co |m| 2.63 to 2.67 Mo |m| 1.07 to 1.17
↑ z2 yz, ↓ none     0.0000                    1.81      Co |m| 2.63 to 2.67 Mo |m| 1.07 to 1.17
↑ xz x2-y2, ↓ none  0.0000                    1.81      Co |m| 2.63 to 2.67 Mo |m| 1.07 to 1.17
↑ yz x2-y2, ↓ none  0.0000                    1.81      Co |m| 2.63 to 2.67 Mo |m| 1.07 to 1.17
↑ z2 x2-y2, ↓ none  0.0000                    1.81      Co |m| 2.63 to 2.67 Mo |m| 1.07 to 1.17
↑ x2-y2 xy, ↓ none  0.1648                    1.12      Co |m| 2.63 to 2.68 Mo |m| 1.07 to 1.17
↑ z2 xy, ↓ none     0.1649                    1.12      Co |m| 2.63 to 2.68 Mo |m| 1.07 to 1.17

U-ramping in r²SCAN+U, polymorph F3
share of U  E (eV)        gap (eV)
0           -61297.06155  0.571
0.1         -61295.84947  0.697
0.2         -61294.65167  0.823
0.4         -61292.2941   1.078
0.6         -61289.98239  1.332
0.8         -61287.71238  1.583
1           -61285.48125  1.827

The routes to the ground state at that U, polymorph F3. Each is named for its start, which the run is free to leave. The fillings tried have the nominal charge's count of electrons, or one within an electron of it. Where none of them beat the state that the search began with, an element's lowest filling is that state's
route                          E (eV)        gap (eV)  moments (μB)
lowest of all                  -61285.64551  1.87      Co +2.63,-2.64,-2.67 Mo -1.16,+1.07,+1.09,-1.14,-1.06
each element's lowest filling  -61285.60875  1.812     Co +2.63,+2.64,+2.67 Mo +1.17,+1.09,+1.12,+1.16,+1.07
Our code's search              -61285.64551  1.87      Co +2.63,-2.64,-2.67 Mo -1.16,+1.07,+1.09,-1.14,-1.06
U-ramping                      -61285.48125  1.827     Co +2.63,+2.64,+2.67 Mo +1.17,+1.09,+1.12,+1.16,+1.07

Unlike fillings after relaxation of the cell and atoms in r²SCAN+U+D4, polymorph F3. The spin orders are calculated on filling 1
state      atoms  volume (Å³ an atom)  space group  E (eV)        gap (eV)  moments (μB)
filling 1  34     13.661               P1           -61287.49434  1.802     Co +2.65,+2.67,+2.69 Mo +1.18,+1.09,+1.11,+1.15,+1.07
filling 2  34     13.63                P1           -61285.12663  2.063     Co +2.65,+2.67,+2.69 Mo -0.00,+0.01,+0.01,+0.01,+0.01
filling 3  34     13.638               P1           -61287.05885  1.565     Co +2.66,+2.65,+2.69 Mo +1.19,+1.09,+1.13,+1.16,+1.07

The same in HSE06+D4, polymorph F3
state      E (eV)        gap (eV)  moments (μB)
filling 1  -61189.23865  2.117     Co +2.65,+2.66,+2.68 Mo +1.18,+1.09,+1.11,+1.15,+1.07
filling 3  -61189.19017  2.036     Co +2.65,+2.64,+2.68 Mo +1.18,+1.09,+1.12,+1.15,+1.06
filling 2  -61187.23041  2.26      Co +2.65,+2.66,+2.68 Mo -0.00,+0.01,+0.01,+0.01,+0.01

The primitive cell to which the supercells and wavevectors below refer, and its spins, polymorph F3
a =   0.4813  -7.7401   0.0044  (Å; length 7.755)
b =  -7.7445   0.0534  -0.0032  (Å; length 7.745)
c =  -3.6359  -3.8405  -7.7514  (Å; length 9.384)
element  fractional position   moment (μB)
Co       0.2824 0.7610 0.4797  +2.65
Co       0.0211 0.0008 0.9995  +2.67
Co       0.5465 0.5247 0.9496  +2.69
Mo       0.7621 0.2395 0.5211  +1.18
Mo       0.0253 0.5027 0.9947  +1.09
Mo       0.5367 0.0145 0.9684  +1.11
Mo       0.7650 0.7438 0.5136  +1.15
Mo       0.2815 0.2600 0.4827  +1.07

Collinear spin orders in r²SCAN+U, polymorph F3: the lowest 14 of 38, each against parallel spins in its own supercell (rows of the matrix on the primitive cell)
supercell    spins             above parallel (meV a primitive cell)  gap (eV)
100/010/001  uddduudd          -32.463                                1.87
100/010/001  uudduuuu          -29.348                                1.83
100/010/001  udduuudd          -29.095                                1.88
100/010/001  uuududud          -25.045                                1.87
100/010/001  uuuuuddd          -24.998                                1.86
100/010/002  duduuududduddduu  -22.500                                1.86
100/010/001  uuuudddd          -22.319                                1.85
101/011/002  ddduddduuudduudu  -22.312                                1.85
100/010/002  dududuudddududuu  -21.509                                1.86
100/010/001  uuuduuuu          -20.427                                1.81
100/010/001  uudududd          -20.348                                1.83
101/011/002  dddduduuuduududd  -18.180                                1.87
100/010/002  uuudduddddduuduu  -17.639                                1.84
100/010/002  dddduuuduuuudddd  -15.760                                1.83

Our DFT code, HSE06, polymorph F3, the lowest order, run in supercell 100/010/001
Crystal: 34 atoms, lattice volume = 464.485 Å³
Magnetization: -5.0000 μB (149.0000 up, 154.0000 down)
Absolute magnetization: 18.9556 μB (∫|ρ↑−ρ↓|, with the PAW one-centre terms)
E sigma→0 (E₀):  -61185.742678 eV

Our DFT code, HSE06, polymorph F3, a rival (uudduuuu in 100/010/001), run in supercell 100/010/001
Crystal: 34 atoms, lattice volume = 464.485 Å³
Magnetization: 9.0000 μB (156.0000 up, 147.0000 down)
Absolute magnetization: 18.9636 μB (∫|ρ↑−ρ↓|, with the PAW one-centre terms)
E sigma→0 (E₀):  -61185.738371 eV

That rival above the lowest order, polymorph F3. It is the closest among the orders that fit one supercell with the lowest, kept their moments before the hybrid and differ from it in the fitted pairs' alignments. The hybrid's difference is rounded to a hundredth of a meV
functional  meV a primitive cell
r²SCAN+U    3.115
HSE06       4.310

No Monte Carlo for polymorph F3, as the fit doesn't determine the couplings: it misses an order that is left out by over two fifths of the rms energy
range of the orders' energies, a spin, over k_B (K): 58.5

The lowest order after its own relaxation in r²SCAN+U+D4, polymorph F3
state         atoms  volume (Å³ an atom)  space group  E (eV)       gap (eV)  moments (μB)
lowest order  34     13.621               P1           -61287.5292  1.862     Co +2.65,-2.67,-2.69 Mo -1.17,+1.07,+1.09,-1.14,-1.06



Our DFT code, the lowest of the runs with spin–orbit coupling, polymorph F3. Fully relativistic potentials give this energy a zero of its own.
r²SCAN+U gives a shell that isn't half full too little orbital moment, in an f shell by several times, so its orbital and total moments here are unreliable
Magnetization: |M| = 4.9948 μB,  M = (-0.0020, -4.9948, +0.0000) μB
E sigma→0 (E₀):  -61251.858581 eV
--- Hubbard shell moments (per corrected site; Tr N in electrons; μ in μ_B) ---
  shell 0 (Co): Tr N=7.1320  μ_S=(-0.0006, +2.8257, -0.0000)  μ_L=(-0.0053, +0.1020, +0.0011)  μ=(-0.0058, +2.9277, +0.0010)
  shell 1 (Co): Tr N=7.1292  μ_S=(-0.0003, -2.8316, -0.0001)  μ_L=(+0.0008, -0.1007, +0.0008)  μ=(+0.0006, -2.9323, +0.0007)
  shell 2 (Co): Tr N=7.1337  μ_S=(-0.0002, -2.8324, -0.0000)  μ_L=(+0.0003, -0.0905, -0.0001)  μ=(+0.0001, -2.9229, -0.0001)
  shell 3 (Mo): Tr N=3.6966  μ_S=(+0.0017, -1.7834, -0.0000)  μ_L=(+0.0034, +0.0737, +0.0002)  μ=(+0.0051, -1.7097, +0.0002)
  shell 4 (Mo): Tr N=3.7098  μ_S=(-0.0001, +1.7320, -0.0001)  μ_L=(+0.0031, -0.1439, -0.0022)  μ=(+0.0030, +1.5881, -0.0023)
  (the other shells' lines are left out)

Our DFT code, high-frequency dielectric response in HSE06, polymorph F3
The run left the spins that it started with, so it sets no share of exact exchange, and the final method is HSE06+D4.

On the structure relaxed in HSE06+D4, polymorph F3 (34 atoms, P1, 13.577 Å³ an atom). The gaps are between the points of a coarse k-mesh, and so are upper limits
method and order          E (eV)        gap (eV)  net moment (μB)  moments (μB)
HSE06+D4, lowest order    -61189.40113  2.177     -5.0             Co +2.64,-2.65,-2.67 Mo -1.15,+1.05,+1.06,-1.11,-1.03
HSE06+D4, parallel spins  -61189.32905  2.138     19.0             Co +2.64,+2.66,+2.68 Mo +1.16,+1.07,+1.09,+1.13,+1.04

### Limits

An order is the lowest only among the collinear ones that were tried, and on the one state of the open shells that they started from. Any temperature is for classical spins with fitted couplings. For an open f shell that isn't half filled, those leave out the shell's large anisotropy, and the temperature is no prediction.

## Thermal expansion and heat capacity of polymorph F3

The phonons here are calculated in the learned interatomic potential that was used for the structure search.

A harmonic crystal doesn't expand. A real one does because its frequencies change with strain, so that straining it can lower the phonons' free energy at the cost of some elastic energy. Two routes are taken. The first expands to first order about the static structure, which gives every direction. The second finds the least of the free energy over several volumes, which also gives the bulk modulus against temperature, but it keeps the static shape of the cell at each volume. Neither includes the change of frequency that the phonons' own amplitudes bring.

Polymorph F3's values are those of ordering F3-1 (P1, 34 atoms) alone. It stands for 97% of the weight at 300 K, which is its own and that of any other orderings that weren't calculated and are assigned to it. It is periodic, so disorder among the sites isn't included.

### Polymorph F3

The ordering (P1, 34 atoms) was taken from DFT and relaxed again in the learned potential, since phonons need a structure at rest in the forces that are used. Its volume went from 13.294 to 13.411 Å³ per atom, a change of 0.9%, and the furthest that an atom moved within the cell was 0.062 Å. The conventional cell is then a = 7.709, b = 7.703 and c = 9.338 Å, with α = 112.9°, β = 113.0° and γ = 93.2°.

The force constants come from moving each of the 34 atoms of the primitive cell by ±0.02 Å along three axes, in a supercell of 476 atoms whose shortest repeat is 18.5 Å. On a mesh of 8×8×8 wave vectors, which avoids Γ, the frequencies reach 20.77 THz and average 8.97 THz. As interpolated, the lowest is imaginary, at 0.32i THz, and the 0.01% of the modes that are imaginary or under 0.1 THz are left out of every sum.

The softest interpolated modes were calculated again in supercells that hold their wave vectors, which are given in the conventional cell's reciprocal axes.

| q | Atoms in the supercell | Lowest mode as interpolated (THz) | Calculated directly (THz) |
| --- | --- | --- | --- |
| (0, 0, −1/2) | 68 | 0.48i | 0.50i |

The mesh's modes are spread as follows, per atom of the crystal. Each mode is divided among the elements by their shares of its kinetic energy.

| Frequency (THz) | All | F | Co | Mo |
| --- | --- | --- | --- | --- |
| 0.00 to 0.69 | 0.0063 | 0.0048 | 0.0004 | 0.0011 |
| 0.69 to 1.38 | 0.0508 | 0.0397 | 0.0029 | 0.0082 |
| 1.38 to 2.08 | 0.0862 | 0.0566 | 0.0082 | 0.0214 |
| 2.08 to 2.77 | 0.1584 | 0.1081 | 0.0139 | 0.0364 |
| 2.77 to 3.46 | 0.1577 | 0.1113 | 0.0122 | 0.0343 |
| 3.46 to 4.15 | 0.1415 | 0.1032 | 0.0127 | 0.0256 |
| 4.15 to 4.85 | 0.1677 | 0.1322 | 0.0140 | 0.0215 |
| 4.85 to 5.54 | 0.1690 | 0.1296 | 0.0239 | 0.0155 |
| 5.54 to 6.23 | 0.2027 | 0.1505 | 0.0320 | 0.0202 |
| 6.23 to 6.92 | 0.1759 | 0.1243 | 0.0307 | 0.0209 |
| 6.92 to 7.62 | 0.1864 | 0.1315 | 0.0349 | 0.0199 |
| 7.62 to 8.31 | 0.1434 | 0.1107 | 0.0179 | 0.0148 |
| 8.31 to 9.00 | 0.1356 | 0.0972 | 0.0157 | 0.0226 |
| 9.00 to 9.69 | 0.1453 | 0.0928 | 0.0236 | 0.0289 |
| 9.69 to 10.38 | 0.1037 | 0.0722 | 0.0105 | 0.0211 |
| 10.38 to 11.08 | 0.0903 | 0.0645 | 0.0056 | 0.0203 |
| 11.08 to 11.77 | 0.0533 | 0.0377 | 0.0017 | 0.0139 |
| 11.77 to 12.46 | 0.0018 | 0.0013 | 0.0000 | 0.0005 |
| 12.46 to 13.15 | 0.0316 | 0.0301 | 0.0003 | 0.0012 |
| 13.15 to 13.85 | 0.0553 | 0.0487 | 0.0003 | 0.0063 |
| 13.85 to 14.54 | 0.0601 | 0.0542 | 0.0004 | 0.0054 |
| 14.54 to 15.23 | 0.0591 | 0.0520 | 0.0002 | 0.0068 |
| 15.23 to 15.92 | 0.1461 | 0.1245 | 0.0007 | 0.0210 |
| 15.92 to 16.62 | 0.0970 | 0.0828 | 0.0003 | 0.0139 |
| 16.62 to 17.31 | 0.0800 | 0.0694 | 0.0003 | 0.0103 |
| 17.31 to 18.00 | 0.0824 | 0.0716 | 0.0004 | 0.0104 |
| 18.00 to 18.69 | 0.0832 | 0.0764 | 0.0007 | 0.0061 |
| 18.69 to 19.39 | 0.0407 | 0.0389 | 0.0002 | 0.0016 |
| 19.39 to 20.08 | 0.0352 | 0.0316 | 0.0000 | 0.0035 |
| 20.08 to 20.77 | 0.0531 | 0.0455 | 0.0000 | 0.0076 |

#### Heat capacity and entropy

With x = hν/kT, a mode adds k·x²eˣ/(eˣ − 1)² to the heat capacity, k[x/(eˣ − 1) − ln(1 − e⁻ˣ)] to the entropy, and hν/2 + kT ln(1 − e⁻ˣ) to the free energy. These are averaged over the mesh, and given per atom. The mean square frequency is 108.69 THz², which corresponds to a Debye temperature of (h/k)·√(5⟨ν²⟩/3) = 646 K.

| T (K) | Free energy (meV) | Energy (meV) | Entropy (k) | Cv (k) | Cv (J/(g K)) |
| --- | --- | --- | --- | --- | --- |
| 0 | 55.62 | 55.62 | 0.0000 | 0.0000 | 0.0000 |
| 30 | 55.55 | 55.78 | 0.0854 | 0.1946 | 0.0478 |
| 40 | 55.45 | 56.00 | 0.1597 | 0.3309 | 0.0813 |
| 50 | 55.27 | 56.35 | 0.2493 | 0.4789 | 0.1177 |
| 75 | 54.46 | 57.79 | 0.5148 | 0.8523 | 0.2094 |
| 100 | 53.04 | 59.99 | 0.8067 | 1.1842 | 0.2910 |
| 125 | 50.98 | 62.85 | 1.1019 | 1.4634 | 0.3596 |
| 150 | 48.30 | 66.26 | 1.3899 | 1.6961 | 0.4167 |
| 200 | 41.13 | 74.38 | 1.9295 | 2.0501 | 0.5037 |
| 250 | 31.75 | 83.77 | 2.4147 | 2.2931 | 0.5634 |
| 300 | 20.39 | 94.03 | 2.8485 | 2.4608 | 0.6046 |
| 350 | 7.27 | 104.90 | 3.2373 | 2.5787 | 0.6336 |
| 400 | −7.45 | 116.21 | 3.5874 | 2.6636 | 0.6545 |
| 450 | −23.60 | 127.82 | 3.9049 | 2.7260 | 0.6698 |
| 500 | −41.06 | 139.68 | 4.1947 | 2.7731 | 0.6814 |
| 600 | −79.47 | 163.87 | 4.7065 | 2.8376 | 0.6972 |
| 700 | −121.97 | 188.51 | 5.1472 | 2.8784 | 0.7073 |
| 800 | −168.03 | 213.44 | 5.5335 | 2.9057 | 0.7140 |
| 900 | −217.22 | 238.57 | 5.8769 | 2.9248 | 0.7187 |
| 1000 | −269.21 | 263.84 | 6.1858 | 2.9387 | 0.7221 |

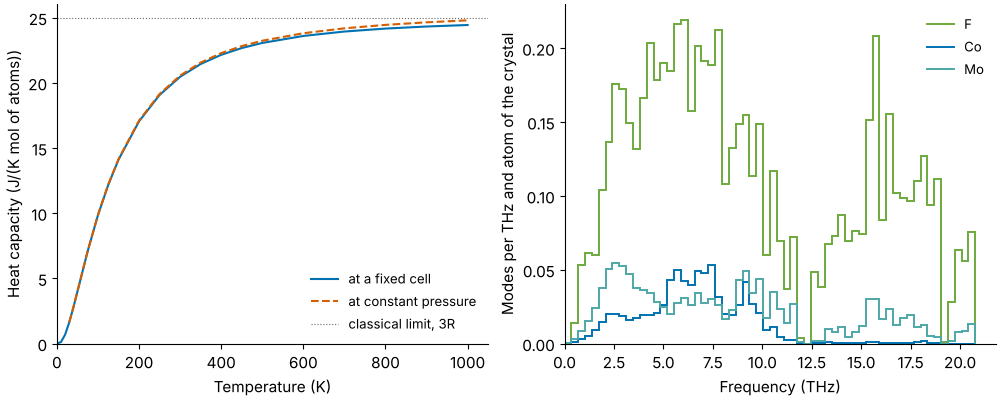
The lattice's heat capacity in F3 (left), and the density of the phonons from which it comes, divided among the elements by their shares of each mode's kinetic energy (right).

#### Stiffness

The cell was strained by ±0.6% in each of the six Voigt directions, with shears as engineering strains, and its atoms were relaxed each time. x, y and z are the Cartesian axes in which the conventional cell's unit vectors are a = (−0.055, 0.998, 0.000), b = (1.000, 0.000, 0.000), c = (−0.390, −0.412, −0.823). Stresses are in GPa, and positive in tension.

| Strain | xx | yy | zz | yz | xz | xy | Energy (meV/atom) | Largest shift (Å) |
| --- | --- | --- | --- | --- | --- | --- | --- | --- |
| +xx | 0.808 | −0.155 | 0.069 | 0.000 | 0.000 | −0.012 | 0.207 | 0.022 |
| −xx | −0.849 | 0.137 | −0.072 | 0.000 | 0.000 | 0.014 | 0.212 | 0.022 |
| +yy | −0.157 | 0.897 | 0.113 | 0.000 | 0.000 | −0.037 | 0.229 | 0.022 |
| −yy | 0.134 | −0.931 | −0.121 | 0.000 | 0.000 | 0.037 | 0.235 | 0.022 |
| +zz | 0.067 | 0.117 | 1.265 | 0.000 | 0.000 | −0.034 | 0.324 | 0.018 |
| −zz | −0.073 | −0.117 | −1.412 | 0.000 | 0.000 | 0.034 | 0.348 | 0.016 |
| +yz | 0.000 | 0.000 | 0.001 | 0.120 | −0.014 | 0.000 | 0.033 | 0.007 |
| −yz | 0.000 | 0.000 | 0.000 | −0.120 | 0.014 | 0.000 | 0.033 | 0.007 |
| +xz | 0.000 | 0.000 | 0.003 | −0.013 | 0.113 | 0.000 | 0.028 | 0.016 |
| −xz | 0.000 | 0.000 | 0.003 | 0.013 | −0.113 | 0.000 | 0.028 | 0.016 |
| +xy | −0.013 | −0.037 | −0.033 | 0.000 | 0.000 | 0.096 | 0.027 | 0.005 |
| −xy | 0.013 | 0.038 | 0.035 | 0.000 | 0.000 | −0.097 | 0.027 | 0.005 |

Each column of the stiffness is the difference between two such stresses over 0.012. So C₁₁ = (0.808 − (−0.849))/0.012 = 138.1 GPa. Making the matrix symmetric and giving it the relaxed structure's symmetry changes no entry by more than 0.1 GPa.

| C (GPa) | xx | yy | zz | yz | xz | xy |
| --- | --- | --- | --- | --- | --- | --- |
| xx | 138.1 | −24.3 | 11.7 | 0.0 | 0.0 | −2.1 |
| yy | −24.3 | 152.3 | 19.5 | 0.0 | 0.0 | −6.2 |
| zz | 11.7 | 19.5 | 223.0 | 0.0 | 0.0 | −5.7 |
| yz | 0.0 | 0.0 | 0.0 | 19.9 | −2.3 | 0.0 |
| xz | 0.0 | 0.0 | 0.0 | −2.3 | 18.8 | 0.0 |
| xy | −2.1 | −6.2 | −5.7 | 0.0 | 0.0 | 16.1 |

Its least eigenvalue is 15.6 GPa, so it resists every strain. Its inverse is the compliance S, and one over the sum of S's upper left nine entries is the static bulk modulus under even pressure, 51.1 GPa.

#### Grüneisen parameters

The force constants were calculated again in each of the twelve strained cells. A mode with eigenvector e and angular frequency ω then has γᵢ = −⟨e|∂D/∂εᵢ|e⟩/(2ω²) = −∂ln ω/∂εᵢ, where D is the dynamical matrix, and its volume parameter is the mean of γ along x, y and z. The optical modes at Γ are these. Each tensor is given the relaxed structure's symmetry, since a supercell can have less. Modes within 0.005 THz share their mean. No separate long-range electric term is added to the phonons, so the splitting of longitudinal from transverse optical modes is missing at Γ and rough near it.

| Mode | THz | Mostly | γ xx | γ yy | γ zz | γ volume |
| --- | --- | --- | --- | --- | --- | --- |
| 4 | 0.42 | F 98% | −59.19 | −91.81 | −355.81 | −168.94 |
| 5 | 0.80 | F 95% | −29.50 | −14.91 | −97.78 | −47.39 |
| 6 | 1.66 | F 54% | 0.10 | −0.26 | −6.65 | −2.27 |
| 7 | 2.05 | F 61% | 0.02 | −1.99 | −5.61 | −2.53 |
| 8 | 2.29 | F 50% | −0.38 | −0.29 | −1.89 | −0.85 |
| 9 | 2.53 | F 97% | 2.31 | −2.30 | 1.31 | 0.44 |
| 10 | 2.53 | F 47% | 2.31 | −2.30 | 1.31 | 0.44 |
| 11 | 2.59 | F 42% | 0.28 | −1.53 | −1.58 | −0.94 |
| 12 | 2.68 | F 50% | 0.05 | −1.27 | −1.46 | −0.89 |
| 13 | 2.79 | F 82% | 1.81 | −1.63 | 3.79 | 1.32 |
| 14 | 2.97 | F 80% | −0.77 | −0.27 | −1.88 | −0.97 |
| 15 | 3.18 | F 83% | −0.96 | −0.65 | −0.73 | −0.78 |
| 16 | 3.43 | F 78% | 0.39 | −0.64 | −2.20 | −0.82 |
| 17 | 3.58 | F 83% | 0.98 | −1.15 | −0.83 | −0.34 |
| 18 | 3.66 | Mo 40% | 0.46 | −0.77 | 1.77 | 0.49 |
| 19 | 3.82 | F 66% | 0.26 | 0.30 | 7.35 | 2.64 |
| 20 | 4.13 | F 82% | 0.33 | 0.76 | 0.20 | 0.43 |
| 21 | 4.25 | F 92% | 6.52 | 5.56 | 2.16 | 4.74 |
| 22 | 4.44 | F 87% | −0.40 | 0.94 | −0.89 | −0.12 |
| 23 | 4.49 | F 78% | 1.24 | 0.72 | 3.18 | 1.71 |
| 24 | 4.58 | F 90% | 0.12 | −0.67 | −1.30 | −0.61 |
| 25 | 4.76 | F 78% | 1.07 | 0.65 | −1.64 | 0.03 |
| 26 | 4.92 | F 77% | 0.73 | −0.27 | −1.26 | −0.27 |
| 27 | 4.98 | F 94% | 4.11 | 3.73 | 0.44 | 2.76 |
| 28 | 5.08 | F 88% | 3.94 | 3.06 | 1.57 | 2.86 |
| 29 | 5.09 | F 90% | −0.50 | 0.80 | −1.41 | −0.37 |
| 30 | 5.36 | F 82% | 0.49 | 0.29 | −0.94 | −0.05 |
| 31 | 5.39 | F 72% | 1.56 | −0.28 | −1.10 | 0.06 |
| 32 | 5.42 | F 96% | 2.36 | 2.39 | 0.13 | 1.63 |
| 33 | 5.51 | F 76% | 0.95 | 0.70 | 2.24 | 1.30 |
| 34 | 5.53 | F 82% | 2.18 | −0.14 | −0.69 | 0.45 |
| 35 | 5.69 | F 66% | 1.10 | 0.89 | −0.94 | 0.35 |
| 36 | 5.84 | F 47% | 0.13 | 0.71 | 3.52 | 1.45 |
| 37 | 5.86 | F 74% | −0.48 | 1.00 | −0.80 | −0.09 |
| 38 | 6.00 | F 80% | 0.39 | 0.74 | 1.87 | 1.00 |
| 39 | 6.08 | F 87% | 0.54 | 0.94 | −0.27 | 0.40 |
| 40 | 6.22 | F 80% | 1.19 | −0.07 | −0.90 | 0.07 |
| 41 | 6.30 | F 64% | 0.04 | 0.72 | 0.03 | 0.26 |
| 42 | 6.31 | F 72% | 0.07 | 0.73 | 2.49 | 1.10 |
| 43 | 6.56 | F 75% | −0.32 | 1.03 | −0.15 | 0.19 |
| 44 | 6.69 | F 76% | 0.90 | 1.32 | 2.57 | 1.60 |
| 45 | 6.72 | F 65% | 0.75 | 0.57 | 3.19 | 1.50 |
| 46 | 6.80 | F 68% | 0.82 | 0.81 | −0.71 | 0.30 |
| 47 | 7.03 | F 74% | 1.84 | 0.28 | −0.50 | 0.54 |
| 48 | 7.10 | F 71% | 0.68 | 0.73 | 1.84 | 1.08 |
| 49 | 7.32 | F 88% | −0.02 | 1.85 | −0.20 | 0.54 |
| 50 | 7.40 | F 78% | 0.41 | 1.52 | 0.47 | 0.80 |
| 51 | 7.52 | F 39% | −0.06 | 0.05 | 4.53 | 1.51 |
| 52 | 7.60 | F 86% | 0.44 | 0.72 | −0.55 | 0.20 |
| 53 | 7.67 | F 92% | 1.32 | 1.03 | 1.01 | 1.12 |
| 54 | 7.92 | F 84% | 1.05 | 0.25 | 0.09 | 0.46 |
| 55 | 7.96 | F 89% | 0.92 | 0.47 | 0.63 | 0.67 |
| 56 | 8.21 | F 97% | 1.06 | 1.71 | 0.80 | 1.19 |
| 57 | 8.58 | F 98% | 1.75 | 1.42 | 0.27 | 1.15 |
| 58 | 8.70 | F 73% | 0.07 | 0.85 | 0.36 | 0.43 |
| 59 | 8.75 | F 63% | −0.84 | 3.09 | 0.41 | 0.89 |
| 60 | 8.84 | F 61% | 0.02 | 0.20 | 1.88 | 0.70 |
| 61 | 9.13 | F 46% | 4.23 | −0.70 | −0.43 | 1.03 |
| 62 | 9.20 | F 66% | 0.37 | 0.84 | 2.14 | 1.12 |
| 63 | 9.27 | F 65% | 0.17 | 0.09 | 1.41 | 0.56 |
| 64 | 9.34 | F 43% | 5.02 | −1.18 | −0.56 | 1.09 |
| 65 | 9.41 | F 69% | −0.69 | 2.65 | −0.22 | 0.58 |
| 66 | 9.78 | F 74% | 1.30 | 1.10 | 0.26 | 0.89 |
| 67 | 9.86 | F 72% | 0.66 | 0.38 | 1.94 | 0.99 |
| 68 | 9.94 | F 67% | 2.49 | −0.11 | −0.04 | 0.78 |
| 69 | 10.43 | F 78% | 0.66 | 0.62 | 0.63 | 0.64 |
| 70 | 10.54 | F 55% | −0.38 | 2.84 | −0.24 | 0.74 |
| 71 | 10.75 | F 60% | 0.59 | −0.15 | 1.89 | 0.78 |
| 72 | 11.04 | F 66% | 0.52 | 1.18 | 0.66 | 0.79 |
| 73 | 11.75 | F 64% | 1.05 | 1.49 | 0.44 | 0.99 |
| 74 | 11.80 | F 73% | 0.83 | 1.46 | 0.62 | 0.97 |
| 75 | 12.82 | F 97% | 0.01 | 0.46 | 0.78 | 0.42 |
| 76 | 13.35 | F 74% | 0.60 | 1.10 | 0.57 | 0.76 |
| 77 | 13.77 | F 93% | 0.24 | 0.41 | 1.98 | 0.88 |
| 78 | 14.04 | F 97% | 0.35 | 1.12 | 0.90 | 0.79 |
| 79 | 14.15 | F 80% | 0.38 | 0.85 | 0.89 | 0.71 |
| 80 | 14.74 | F 97% | 0.23 | 0.88 | 1.72 | 0.95 |
| 81 | 15.00 | F 84% | 1.09 | 0.85 | −0.09 | 0.61 |
| 82 | 15.31 | F 74% | −0.10 | 1.56 | 0.30 | 0.58 |
| 83 | 15.51 | F 80% | −0.35 | 1.84 | 0.05 | 0.51 |
| 84 | 15.55 | F 95% | 0.75 | 0.13 | 3.06 | 1.31 |
| 85 | 15.78 | F 98% | 0.35 | 0.80 | 1.21 | 0.78 |
| 86 | 15.82 | F 76% | 1.13 | 0.30 | 0.31 | 0.58 |
| 87 | 16.24 | F 88% | 0.32 | 0.41 | 2.46 | 1.06 |
| 88 | 16.31 | F 90% | 0.20 | 0.33 | 1.67 | 0.73 |
| 89 | 16.53 | F 94% | 0.08 | 0.27 | 0.79 | 0.38 |
| 90 | 16.55 | F 77% | −0.38 | 1.95 | 0.64 | 0.74 |
| 91 | 16.85 | F 96% | 0.41 | 0.24 | 1.87 | 0.84 |
| 92 | 17.28 | F 82% | 0.26 | 0.31 | 1.66 | 0.74 |
| 93 | 17.56 | F 76% | 1.72 | −0.50 | 0.10 | 0.44 |
| 94 | 17.61 | F 74% | 1.60 | −0.39 | 0.45 | 0.55 |
| 95 | 17.66 | F 96% | 0.14 | 0.55 | 1.77 | 0.82 |
| 96 | 18.05 | F 75% | −0.43 | 1.55 | 0.82 | 0.65 |
| 97 | 18.27 | F 93% | 0.48 | 0.14 | 2.11 | 0.91 |
| 98 | 18.51 | F 97% | 0.08 | 0.40 | 2.10 | 0.86 |
| 99 | 18.88 | F 96% | 0.03 | 0.59 | 1.89 | 0.84 |
| 100 | 19.39 | F 97% | 0.69 | −0.05 | 1.20 | 0.61 |
| 101 | 19.63 | F 90% | 0.10 | 0.56 | 1.20 | 0.62 |
| 102 | 20.39 | F 98% | 0.23 | 0.31 | 1.10 | 0.55 |

Over the whole mesh, with the branches numbered by frequency at each wave vector:

| Branch | Range (THz) | Mean γ | Its standard deviation | Heat capacity at 300 K (k) | Mostly |
| --- | --- | --- | --- | --- | --- |
| 1 | 0.32i to 1.39 | −28.99 | 24.37 | 0.986 | F 90% |
| 2 | 0.46 to 1.82 | −8.06 | 12.99 | 0.996 | F 71% |
| 3 | 0.50 to 2.10 | −4.03 | 9.98 | 0.995 | F 64% |
| 4 | 0.52 to 2.28 | −2.52 | 5.91 | 0.993 | F 66% |
| 5 | 0.82 to 2.46 | −0.90 | 4.62 | 0.991 | F 66% |
| 6 | 1.72 to 2.61 | −0.58 | 1.15 | 0.990 | F 65% |
| 7 | 1.91 to 2.73 | −0.41 | 0.81 | 0.989 | F 67% |
| 8 | 2.03 to 2.81 | −0.40 | 0.68 | 0.987 | F 69% |
| 9 | 2.16 to 2.89 | −0.22 | 0.53 | 0.986 | F 68% |
| 10 | 2.26 to 2.96 | −0.10 | 0.50 | 0.985 | F 69% |
| 11 | 2.46 to 3.03 | −0.17 | 0.62 | 0.984 | F 71% |
| 12 | 2.57 to 3.19 | 0.00 | 0.51 | 0.982 | F 72% |
| 13 | 2.63 to 3.27 | 0.01 | 0.54 | 0.981 | F 70% |
| 14 | 2.91 to 3.38 | 0.18 | 0.46 | 0.979 | F 69% |
| 15 | 3.10 to 3.46 | 0.29 | 0.43 | 0.977 | F 71% |
| 16 | 3.25 to 3.64 | 0.55 | 0.44 | 0.975 | F 69% |
| 17 | 3.44 to 3.81 | 0.64 | 0.52 | 0.973 | F 70% |
| 18 | 3.58 to 3.94 | 0.48 | 0.33 | 0.970 | F 71% |
| 19 | 3.68 to 4.07 | 0.54 | 0.46 | 0.968 | F 75% |
| 20 | 3.85 to 4.26 | 0.63 | 0.38 | 0.966 | F 77% |
| 21 | 4.03 to 4.35 | 0.79 | 0.72 | 0.964 | F 76% |
| 22 | 4.10 to 4.47 | 0.55 | 0.39 | 0.962 | F 78% |
| 23 | 4.22 to 4.55 | 0.59 | 0.51 | 0.960 | F 81% |
| 24 | 4.35 to 4.67 | 0.60 | 0.34 | 0.958 | F 78% |
| 25 | 4.47 to 4.80 | 0.49 | 0.35 | 0.955 | F 79% |
| 26 | 4.57 to 4.94 | 0.48 | 0.30 | 0.953 | F 78% |
| 27 | 4.72 to 5.04 | 0.60 | 0.48 | 0.951 | F 78% |
| 28 | 4.90 to 5.14 | 0.54 | 0.57 | 0.948 | F 79% |
| 29 | 5.03 to 5.36 | 0.41 | 0.47 | 0.946 | F 80% |
| 30 | 5.16 to 5.39 | 0.51 | 0.27 | 0.943 | F 77% |
| 31 | 5.28 to 5.51 | 0.65 | 0.27 | 0.941 | F 73% |
| 32 | 5.37 to 5.64 | 0.65 | 0.30 | 0.938 | F 72% |
| 33 | 5.47 to 5.75 | 0.57 | 0.25 | 0.936 | F 74% |
| 34 | 5.56 to 5.86 | 0.63 | 0.19 | 0.933 | F 75% |
| 35 | 5.64 to 5.97 | 0.66 | 0.23 | 0.931 | F 72% |
| 36 | 5.75 to 6.08 | 0.61 | 0.18 | 0.929 | F 75% |
| 37 | 5.80 to 6.14 | 0.58 | 0.20 | 0.927 | F 75% |
| 38 | 5.95 to 6.22 | 0.65 | 0.19 | 0.924 | F 75% |
| 39 | 6.02 to 6.35 | 0.72 | 0.19 | 0.922 | F 72% |
| 40 | 6.14 to 6.52 | 0.70 | 0.20 | 0.919 | F 71% |
| 41 | 6.23 to 6.65 | 0.75 | 0.20 | 0.916 | F 72% |
| 42 | 6.36 to 6.74 | 0.83 | 0.16 | 0.913 | F 72% |
| 43 | 6.56 to 6.85 | 0.80 | 0.19 | 0.910 | F 69% |
| 44 | 6.63 to 6.92 | 0.81 | 0.20 | 0.907 | F 71% |
| 45 | 6.71 to 7.05 | 0.88 | 0.20 | 0.905 | F 71% |
| 46 | 6.80 to 7.22 | 0.87 | 0.13 | 0.901 | F 71% |
| 47 | 7.04 to 7.28 | 0.90 | 0.16 | 0.898 | F 71% |
| 48 | 7.12 to 7.41 | 1.02 | 0.15 | 0.895 | F 71% |
| 49 | 7.24 to 7.48 | 1.04 | 0.17 | 0.893 | F 70% |
| 50 | 7.33 to 7.56 | 0.96 | 0.18 | 0.890 | F 72% |
| 51 | 7.41 to 7.65 | 0.99 | 0.17 | 0.887 | F 68% |
| 52 | 7.56 to 7.79 | 0.79 | 0.25 | 0.883 | F 74% |
| 53 | 7.70 to 7.88 | 0.70 | 0.21 | 0.880 | F 82% |
| 54 | 7.78 to 7.99 | 0.80 | 0.18 | 0.878 | F 78% |
| 55 | 7.84 to 8.23 | 0.83 | 0.16 | 0.874 | F 75% |
| 56 | 8.03 to 8.43 | 0.94 | 0.14 | 0.867 | F 77% |
| 57 | 8.22 to 8.57 | 0.88 | 0.11 | 0.862 | F 80% |
| 58 | 8.35 to 8.73 | 0.91 | 0.15 | 0.858 | F 71% |
| 59 | 8.59 to 8.81 | 0.83 | 0.21 | 0.853 | F 69% |
| 60 | 8.75 to 8.98 | 0.88 | 0.17 | 0.848 | F 69% |
| 61 | 8.88 to 9.15 | 0.89 | 0.13 | 0.844 | F 63% |
| 62 | 8.97 to 9.28 | 0.85 | 0.13 | 0.840 | F 62% |
| 63 | 9.07 to 9.36 | 0.88 | 0.12 | 0.836 | F 63% |
| 64 | 9.20 to 9.50 | 0.84 | 0.13 | 0.833 | F 64% |
| 65 | 9.39 to 9.71 | 0.81 | 0.12 | 0.826 | F 66% |
| 66 | 9.51 to 9.83 | 0.77 | 0.13 | 0.822 | F 67% |
| 67 | 9.71 to 9.90 | 0.81 | 0.13 | 0.818 | F 72% |
| 68 | 9.81 to 10.01 | 0.81 | 0.10 | 0.815 | F 70% |
| 69 | 10.02 to 10.48 | 0.70 | 0.08 | 0.804 | F 66% |
| 70 | 10.14 to 10.63 | 0.78 | 0.07 | 0.797 | F 71% |
| 71 | 10.49 to 10.74 | 0.71 | 0.06 | 0.790 | F 74% |
| 72 | 10.77 to 11.18 | 0.84 | 0.06 | 0.779 | F 70% |
| 73 | 10.88 to 11.73 | 0.97 | 0.06 | 0.766 | F 69% |
| 74 | 11.33 to 11.79 | 0.99 | 0.05 | 0.756 | F 74% |
| 75 | 12.79 to 12.82 | 0.40 | 0.02 | 0.713 | F 96% |
| 76 | 13.10 to 13.41 | 0.77 | 0.02 | 0.696 | F 86% |
| 77 | 13.69 to 13.87 | 0.82 | 0.06 | 0.677 | F 90% |
| 78 | 13.81 to 14.13 | 0.78 | 0.05 | 0.670 | F 88% |
| 79 | 14.12 to 14.54 | 0.71 | 0.04 | 0.657 | F 93% |
| 80 | 14.58 to 14.89 | 0.88 | 0.09 | 0.641 | F 90% |
| 81 | 15.01 to 15.23 | 0.72 | 0.08 | 0.627 | F 86% |
| 82 | 15.22 to 15.37 | 0.77 | 0.14 | 0.621 | F 83% |
| 83 | 15.33 to 15.66 | 0.80 | 0.20 | 0.614 | F 84% |
| 84 | 15.46 to 15.77 | 0.82 | 0.15 | 0.610 | F 86% |
| 85 | 15.57 to 15.84 | 0.90 | 0.21 | 0.605 | F 87% |
| 86 | 15.70 to 15.95 | 0.77 | 0.16 | 0.602 | F 85% |
| 87 | 15.99 to 16.32 | 0.79 | 0.14 | 0.588 | F 84% |
| 88 | 16.14 to 16.44 | 0.58 | 0.09 | 0.583 | F 83% |
| 89 | 16.41 to 16.59 | 0.53 | 0.15 | 0.577 | F 88% |
| 90 | 16.53 to 16.76 | 0.66 | 0.10 | 0.571 | F 88% |
| 91 | 16.75 to 17.11 | 0.79 | 0.08 | 0.561 | F 88% |
| 92 | 17.11 to 17.45 | 0.79 | 0.08 | 0.550 | F 85% |
| 93 | 17.25 to 17.57 | 0.71 | 0.12 | 0.544 | F 83% |
| 94 | 17.57 to 17.95 | 0.62 | 0.07 | 0.533 | F 88% |
| 95 | 17.69 to 18.19 | 0.76 | 0.09 | 0.524 | F 91% |
| 96 | 17.87 to 18.27 | 0.85 | 0.11 | 0.519 | F 89% |
| 97 | 18.09 to 18.64 | 0.70 | 0.07 | 0.509 | F 92% |
| 98 | 18.27 to 18.82 | 0.64 | 0.11 | 0.501 | F 95% |
| 99 | 18.84 to 19.04 | 0.79 | 0.08 | 0.491 | F 96% |
| 100 | 19.41 to 20.27 | 0.59 | 0.05 | 0.460 | F 89% |
| 101 | 19.67 to 20.54 | 0.64 | 0.07 | 0.448 | F 87% |
| 102 | 20.40 to 20.77 | 0.55 | 0.03 | 0.436 | F 86% |

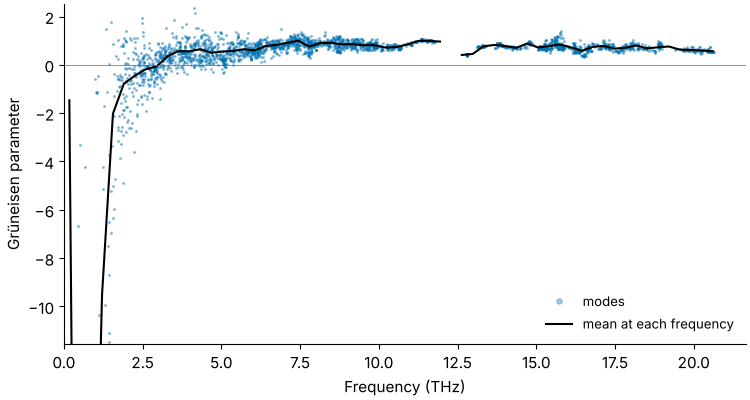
The volume Grüneisen parameters of 2,500 modes of F3 picked at random from the mesh, of which 27 lie outside the plot. A positive one softens as the crystal swells. Modes with a negative one hold 12.0% of the heat capacity at 300 K.

#### Expansion to first order

Warming at a fixed cell builds up a thermal pressure, positive in compression, whose slope with temperature is Σ c·γᵢ/V over the modes, where c is a mode's heat capacity. Letting the cell yield turns that into α = S·Σ c·γ/V. At 300 K, Cv = 2.4608 k per atom and V = 13.411 Å³ per atom, so Cv/V = 2.5334 MPa/K.

| Direction | γ, weighted by heat capacity | Thermal pressure's slope (MPa/K) | α (10⁻⁶/K) |
| --- | --- | --- | --- |
| xx | 0.585 | 1.481 | 12.67 |
| yy | 0.251 | 0.635 | 7.14 |
| zz | −0.667 | −1.690 | −8.99 |
| yz | 0.000 | 0.000 | 0.00 |
| xz | 0.000 | 0.000 | 0.00 |
| xy | −0.039 | −0.100 | −4.95 |

The first three add up to a volume coefficient of 10.8×10⁻⁶/K, and the shears are engineering strains. The tensor's principal values are −9.0, 6.2, 13.6×10⁻⁶/K. Zero-point motion alone swells the static cell by 0.82% in volume. The heat capacity at constant pressure adds T·V·α·C·α, which is 0.0114 k per atom at 300 K.

| T (K) | γ = αBV/Cv | α along a (10⁻⁶/K) | along b | along c | α volume | Volume over the static one (%) | Cp (J/(K mol of atoms)) |
| --- | --- | --- | --- | --- | --- | --- | --- |
| 30 | −4.055 | −2.88 | −1.47 | −9.71 | −15.88 | 0.795 | 1.625 |
| 40 | −2.450 | −3.03 | −0.78 | −10.34 | −16.32 | 0.778 | 2.763 |
| 50 | −1.617 | −2.76 | 0.14 | −10.43 | −15.59 | 0.762 | 3.997 |
| 75 | −0.679 | −1.25 | 2.72 | −9.73 | −11.65 | 0.728 | 7.109 |
| 100 | −0.301 | 0.52 | 5.08 | −8.68 | −7.17 | 0.705 | 9.875 |
| 125 | −0.108 | 2.09 | 6.98 | −7.68 | −3.18 | 0.692 | 12.203 |
| 150 | 0.005 | 3.41 | 8.47 | −6.80 | 0.17 | 0.688 | 14.145 |
| 200 | 0.126 | 5.33 | 10.54 | −5.41 | 5.19 | 0.702 | 17.104 |
| 250 | 0.185 | 6.59 | 11.83 | −4.44 | 8.55 | 0.737 | 19.142 |
| 300 | 0.218 | 7.43 | 12.67 | −3.76 | 10.82 | 0.786 | 20.555 |
| 350 | 0.239 | 8.01 | 13.24 | −3.28 | 12.40 | 0.844 | 21.554 |
| 400 | 0.252 | 8.41 | 13.64 | −2.93 | 13.53 | 0.909 | 22.278 |
| 450 | 0.262 | 8.71 | 13.93 | −2.67 | 14.35 | 0.979 | 22.817 |
| 500 | 0.268 | 8.93 | 14.14 | −2.48 | 14.97 | 1.052 | 23.227 |
| 600 | 0.277 | 9.23 | 14.43 | −2.21 | 15.82 | 1.207 | 23.802 |
| 700 | 0.282 | 9.42 | 14.61 | −2.04 | 16.35 | 1.368 | 24.179 |
| 800 | 0.286 | 9.54 | 14.73 | −1.93 | 16.70 | 1.533 | 24.443 |
| 900 | 0.288 | 9.63 | 14.82 | −1.85 | 16.95 | 1.701 | 24.639 |
| 1000 | 0.290 | 9.69 | 14.88 | −1.79 | 17.13 | 1.872 | 24.792 |

Under 30 K the mesh is too coarse for the few modes that count.

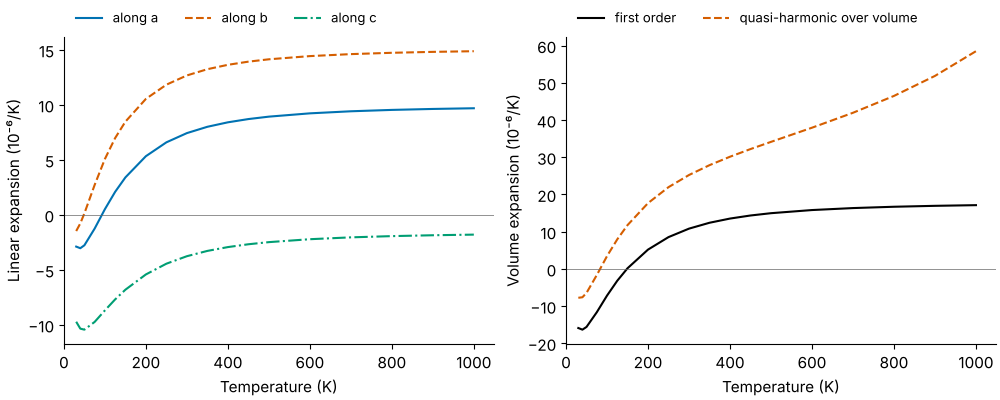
The coefficients of thermal expansion of F3, along the conventional cell's axes to first order (left) and of its volume (right). The quasi-harmonic curve ends where its least free energy leaves the volumes in the fit, or at 1,000 K.

#### The quasi-harmonic approximation over volume

At each of these volumes the cell's shape and the atoms were relaxed in the static potential, and the phonons were calculated again. Energies are in meV per atom, the static one being measured from the static minimum.

| Change (%) | Volume (Å³/atom) | Static energy | Static pressure (GPa) | Lowest mode (THz) | Mean (THz) | Phonons' free energy at 0 K | 300 K | 600 K | 900 K | In the fit |
| --- | --- | --- | --- | --- | --- | --- | --- | --- | --- | --- |
| −3.5 | 12.942 | −0.01 | 0.435 | 0.27 | 9.134 | 56.66 | 23.05 | −74.47 | −209.82 | no |
| −2.0 | 13.143 | −0.22 | −0.096 | 0.27 | 9.054 | 56.17 | 22.04 | −76.33 | −212.55 | no |
| −1.0 | 13.277 | 0.22 | 0.537 | 0.70i | 9.022 | 55.97 | 20.85 | −78.60 | −215.86 | no |
| 0.0 | 13.411 | 0.00 | 0.000 | 0.33i | 8.965 | 55.62 | 20.39 | −79.47 | −217.22 | yes |
| 1.0 | 13.545 | 0.21 | −0.483 | 0.27 | 8.910 | 55.27 | 19.97 | −80.17 | −218.23 | yes |
| 2.0 | 13.679 | 0.80 | −0.920 | 0.27 | 8.857 | 54.94 | 19.52 | −80.93 | −219.33 | yes |
| 3.5 | 13.880 | 2.32 | −1.497 | 0.28 | 8.780 | 54.47 | 18.79 | −82.20 | −221.18 | yes |
| 5.0 | 14.081 | 4.52 | −2.000 | 0.28 | 8.706 | 54.01 | 18.03 | −83.55 | −223.14 | yes |
| 7.0 | 14.350 | 8.40 | −2.629 | 0.28 | 8.608 | 53.40 | 16.97 | −85.42 | −225.88 | yes |
| 9.5 | 14.685 | 14.87 | −3.632 | 0.28 | 8.469 | 52.54 | 15.62 | −87.74 | −229.26 | no |

Modes that are imaginary or under 0.1 THz are left out of the sums, and take their entropy with them. So the fit uses the longest run of volumes round the static one in which a real lowest mode keeps a third of its frequency, the share that is left out changes by under 0.05%, the cell relaxed, and the results lie on smooth curves.

The static energy is fitted by a third-order Birch–Murnaghan curve, which gives the calculated pressures within 0.04 GPa, and the phonons' free energy by a parabola, which misses it at 300 K by at most 0.012 meV per atom. Their sum F is least at the equilibrium volume. There B = V·∂²F/∂V², α = (∂s/∂V)/B with s the entropy, and Cp = Cv + T·V·B·α².

| T (K) | Volume (Å³/atom) | B (GPa) | α volume (10⁻⁶/K) | The same to first order | Cp (J/(K mol of atoms)) |
| --- | --- | --- | --- | --- | --- |
| 0 | 13.5205 | 47.0 | 0.0 | 0.0 | 0.000 |
| 50 | 13.5170 | 46.7 | −6.4 | −15.6 | 4.005 |
| 75 | 13.5156 | 46.5 | −1.7 | −11.6 | 7.133 |
| 100 | 13.5159 | 46.2 | 3.4 | −7.2 | 9.903 |
| 125 | 13.5177 | 45.8 | 7.9 | −3.2 | 12.231 |
| 150 | 13.5213 | 45.5 | 11.8 | 0.2 | 14.172 |
| 200 | 13.5311 | 44.7 | 17.7 | 5.2 | 17.128 |
| 250 | 13.5447 | 43.8 | 22.0 | 8.5 | 19.164 |
| 300 | 13.5607 | 42.9 | 25.2 | 10.8 | 20.579 |
| 350 | 13.5788 | 42.0 | 27.9 | 12.4 | 21.581 |
| 400 | 13.5985 | 41.1 | 30.1 | 13.5 | 22.312 |
| 450 | 13.6198 | 40.1 | 32.2 | 14.4 | 22.859 |
| 500 | 13.6424 | 39.1 | 34.1 | 15.0 | 23.282 |
| 600 | 13.6916 | 37.0 | 37.9 | 15.8 | 23.891 |
| 700 | 13.7463 | 34.9 | 42.0 | 16.3 | 24.319 |
| 800 | 13.8071 | 32.7 | 46.5 | 16.7 | 24.657 |
| 900 | 13.8752 | 30.3 | 51.9 | 17.0 | 24.958 |
| 1000 | 13.9517 | 27.8 | 58.5 | 17.1 | 25.257 |

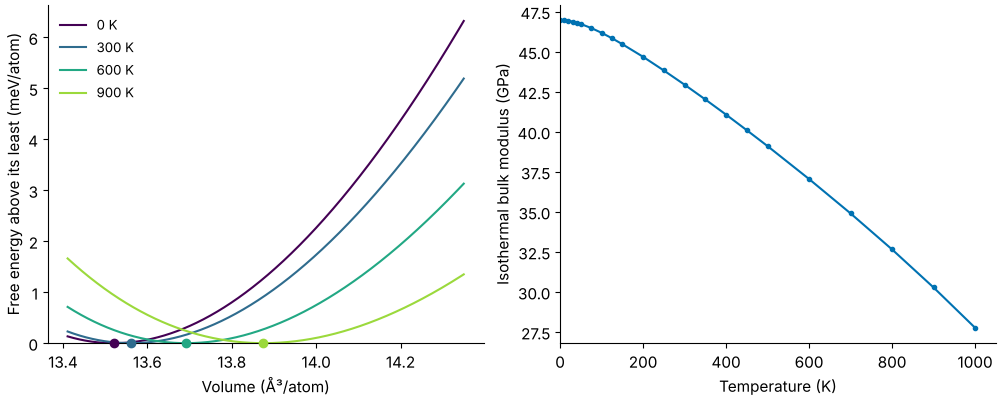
The fitted quasi-harmonic free energy of F3 against volume, each curve measured from its own lowest value, with a dot on each minimum that lies inside the range (left). The bulk modulus is the curvature at the minimum (right).

#### Error bars

The first-order calculation was repeated with a supercell of 170 atoms, a mesh of 6×6×6 and strains of ±1.0%. Its lowest mode is 0.36 THz. At 300 K the two runs give the following.

| Run | α along a (10⁻⁶/K) | along b | along c | α volume | γ = αBV/Cv | Static B (GPa) | Cp (J/(K mol of atoms)) | Entropy (J/(K mol of atoms)) |
| --- | --- | --- | --- | --- | --- | --- | --- | --- |
| Main | 7.43 | 12.67 | −3.76 | 10.82 | 0.22 | 51.14 | 20.55 | 23.68 |
| Repeated | 7.39 | 12.64 | −4.39 | 9.98 | 0.20 | 51.14 | 20.56 | 23.71 |

The fit over volume was repeated without an outer volume.

| Fit | B (GPa) | α volume (10⁻⁶/K) |
| --- | --- | --- |
| All volumes | 42.94 | 25.23 |
| Without the largest | 42.99 | 24.30 |

| Value | Source | Arithmetic | Change |
| --- | --- | --- | --- |
| Volume expansion, first order (10⁻⁶/K) | supercell, mesh and strain | 9.98 − 10.82 | −0.84 |
| Volume expansion, first order (10⁻⁶/K) | the two theories | 25.23 − 10.82 | 14.41 |
| Volume expansion, quasi-harmonic over volume (10⁻⁶/K) | the two theories | 10.82 − 25.23 | −14.41 |
| Volume expansion, quasi-harmonic over volume (10⁻⁶/K) | the fit's range | 24.30 − 25.23 | −0.93 |
| Grüneisen parameter, αBV/Cv | supercell, mesh and strain | 0.20 − 0.22 | −0.02 |
| Grüneisen parameter, αBV/Cv | the two theories | 14.41 × 0.0202, which is BV/Cv in 10⁶ K | 0.29 |
| Cp (J/(K mol of atoms)) | supercell, mesh and strain | 20.56 − 20.55 | 0.01 |
| Cp (J/(K mol of atoms)) | the expansion's bar | 2 × 14.43/28.81 × 0.09, which is Cp − Cv; 28.81 is the sum of the principal expansions without their signs | 0.09 |
| Vibrational entropy (J/(K mol of atoms)) | supercell, mesh and strain | 23.71 − 23.68 | 0.03 |
| Static bulk modulus (GPa) | supercell, mesh and strain | 51.14 − 51.14 | 0.00 |
| Bulk modulus, quasi-harmonic over volume (GPa) | the fit's range | 42.99 − 42.94 | 0.05 |

A value's bar is the root of the sum of the squares of its changes, and at least one in the last place that is printed.

### The polymorph's values

| At 300 K | Value | Error bar | The bar covers |
| --- | --- | --- | --- |
| Volume expansion, first order (10⁻⁶/K) | 10.8 | ±14.4 | supercell, mesh and strain; the two theories |
| Volume expansion, quasi-harmonic over volume (10⁻⁶/K) | 25.2 | ±14.4 | the two theories; the fit's range |
| Grüneisen parameter, αBV/Cv | 0.22 | ±0.29 | supercell, mesh and strain; the two theories |
| Cp (J/(K mol of atoms)) | 20.55 | ±0.09 | supercell, mesh and strain; the expansion's bar |
| Vibrational entropy (J/(K mol of atoms)) | 23.68 | ±0.03 | supercell, mesh and strain |
| Static bulk modulus (GPa) | 51.1 | ±0.1 | supercell, mesh and strain |
| Bulk modulus, quasi-harmonic over volume (GPa) | 42.9 | ±0.1 | the fit's range |
| Cp (J/(g K)) | 0.607 | ±0.003 | supercell, mesh and strain; the expansion's bar |
| Debye temperature of the hot limit, from the mean square frequency (K) | 646 | not calculated | nothing |

The linear expansion of F3 at 300 K, to first order and in 10⁻⁶/K, is:

| Run | Along a | Along b | Along c | Least principal value | Middle | Greatest |
| --- | --- | --- | --- | --- | --- | --- |
| Main | 7.4 | 12.7 | −3.8 | −9.0 | 6.2 | 13.6 |
| Repeated with other settings | 7.4 | 12.6 | −4.4 | −9.7 | 5.8 | 13.8 |

As a test, six supercells were drawn from the harmonic phonons' own distribution of displacements, with zero-point motion. This is the rms force that the harmonic constants miss in them, as a share of the whole, at the first of 100, 300 and 600 K where it passes 40%. A large share need not shift an element's mean frequency much.

| T (K) | All atoms of F3 | F | Co | Mo |
| --- | --- | --- | --- | --- |
| 300 | 39% | 41% | 46% | 32% |
| 600 | 54% | 59% | 57% | 42% |

No bar covers anharmonicity beyond the quasi-harmonic level or the functional's error. Even at 100 K the two routes give −7.2 and 3.4 × 10⁻⁶/K for F3, so their difference may be partly numerical. With the force constants interpolated between the supercell's own wave vectors, F3 has imaginary modes down to 0.48i THz, which are left out of any sum that meets them. At q = (0, 0, −1/2) in the conventional cell's reciprocal axes, interpolation gives 0.48i THz, and a supercell that holds that wave vector gives 0.50i THz. So the structure may distort when cold, and values that hang on the lowest modes are unsure. The potential has no spins, so magnetic order, its heat capacity and its coupling to the lattice are left out. In F3 54% of the rms force at 600 K isn't harmonic, so its values at that temperature and above are rough. For Co in F3 46% of the rms force isn't harmonic at 300 K, so that element's motion is rough from there. No separate long-range electric term is added to the phonons, so the splitting of longitudinal from transverse optical modes is missing at Γ and rough near it. Values above room temperature assume that the phase survives.

## Inelastic neutron scattering of polymorph F3

The phonons here are calculated in the learned interatomic potential that was used for the structure search.

A neutron that creates a phonon loses that phonon's energy, so the scattering at each momentum transfer Q maps the spectrum. For one mode of angular frequency ω and eigenvector e, the strength is |Σ b·exp(−Q·U·Q/2)·(Q·e)/√m|²·(n + 1)·ħ/(2ω). Σ runs over the primitive cell's N atoms, b is the natural element's coherent scattering length in pymatgen's table, U the atom's mean square displacement, m its mass and n the mode's occupation. The dynamical matrix is taken at Q with the atoms' positions in its phases, so e already holds the phase factor through which the atoms interfere. S(Q, E) is the sum of the strengths in an energy bin, averaged over the directions of Q, and divided by N and by the bin's width. Modes under 0.1 THz are left out.

Polymorph F3's values are those of ordering F3-1 (P1, 34 atoms) alone. It stands for 97% of the weight at 300 K, which is its own and that of any other orderings that weren't calculated and are assigned to it. It is periodic, so disorder among the sites isn't included.

### Polymorph F3

The phonons are the learned potential's, from a supercell of 476 atoms. In each of 40 shells of Q, 0.25 1/Å thick, 100 vectors were drawn at random. The table gives S(Q, E) in thousandths of fm² per meV and atom, averaged over ranges of Q in 1/Å. Empty rows are skipped. Below the optical modes the scattering comes from few of the vectors, and is the least sure. Warming fills the low modes, but its thermal factor also weakens every one-phonon line, so the warm spectrum can lie under the cold one at high energies.

| Energy (meV) | 20 K, Q 0 to 2 | 20 K, Q 2 to 4 | 20 K, Q 4 to 6 | 20 K, Q 6 to 8 | 20 K, Q 8 to 10 | 300 K, Q 2 to 10 |
| --- | --- | --- | --- | --- | --- | --- |
| 0.0 to 2.2 | 0.2 | 7.5 | 20.5 | 43.3 | 26.7 | 118.9 |
| 2.2 to 4.5 | 1.1 | 41.9 | 112.0 | 161.5 | 208.4 | 355.7 |
| 4.5 to 6.7 | 1.4 | 28.1 | 77.6 | 136.8 | 180.7 | 233.8 |
| 6.7 to 8.9 | 2.0 | 40.0 | 87.5 | 164.9 | 210.8 | 224.9 |
| 8.9 to 11.2 | 2.7 | 47.6 | 110.5 | 210.3 | 268.5 | 233.5 |
| 11.2 to 13.4 | 2.5 | 41.8 | 98.4 | 173.3 | 224.2 | 166.3 |
| 13.4 to 15.6 | 1.8 | 28.1 | 64.2 | 113.8 | 153.2 | 98.6 |
| 15.6 to 17.9 | 2.3 | 29.2 | 69.0 | 123.2 | 162.3 | 95.2 |
| 17.9 to 20.1 | 2.7 | 26.8 | 63.0 | 111.2 | 147.9 | 77.1 |
| 20.1 to 22.3 | 3.0 | 24.0 | 57.7 | 94.6 | 136.3 | 61.6 |
| 22.3 to 24.6 | 3.0 | 23.7 | 58.1 | 96.3 | 135.1 | 58.1 |
| 24.6 to 26.8 | 2.6 | 20.9 | 48.7 | 84.5 | 116.5 | 49.1 |
| 26.8 to 29.0 | 2.5 | 17.2 | 42.3 | 75.4 | 105.6 | 44.3 |
| 29.0 to 31.3 | 3.2 | 17.7 | 43.8 | 78.6 | 111.8 | 44.3 |
| 31.3 to 33.5 | 2.8 | 14.9 | 35.0 | 63.5 | 88.5 | 32.5 |
| 33.5 to 35.7 | 1.7 | 9.3 | 23.0 | 42.0 | 58.4 | 22.1 |
| 35.7 to 38.0 | 1.9 | 11.0 | 27.9 | 50.2 | 71.3 | 26.5 |
| 38.0 to 40.2 | 1.7 | 8.7 | 22.0 | 40.3 | 58.9 | 21.3 |
| 40.2 to 42.4 | 1.6 | 7.2 | 17.8 | 35.6 | 49.9 | 17.9 |
| 42.4 to 44.7 | 1.1 | 5.7 | 13.2 | 26.2 | 38.5 | 13.8 |
| 44.7 to 46.9 | 0.6 | 3.2 | 8.9 | 17.2 | 23.9 | 9.2 |
| 46.9 to 49.1 | 0.5 | 3.7 | 8.6 | 16.3 | 23.3 | 9.4 |
| 51.4 to 53.6 | 0.5 | 2.2 | 6.1 | 11.5 | 15.6 | 5.4 |
| 53.6 to 55.8 | 0.2 | 2.3 | 6.0 | 10.1 | 16.1 | 6.0 |
| 55.8 to 58.1 | 0.6 | 3.4 | 9.9 | 17.7 | 26.1 | 9.9 |
| 58.1 to 60.3 | 0.3 | 2.6 | 7.5 | 12.0 | 17.9 | 6.9 |
| 60.3 to 62.5 | 0.4 | 2.8 | 8.1 | 13.6 | 20.1 | 7.6 |
| 62.5 to 64.8 | 1.1 | 6.5 | 19.0 | 29.6 | 47.6 | 17.5 |
| 64.8 to 67.0 | 0.7 | 4.8 | 13.7 | 21.9 | 34.7 | 12.5 |
| 67.0 to 69.2 | 1.0 | 5.6 | 17.4 | 28.0 | 40.8 | 14.8 |
| 69.2 to 71.5 | 0.4 | 3.1 | 9.0 | 14.3 | 23.0 | 7.4 |
| 71.5 to 73.7 | 0.7 | 3.9 | 9.7 | 16.4 | 26.1 | 8.4 |
| 73.7 to 75.9 | 1.0 | 3.9 | 10.6 | 18.7 | 28.4 | 9.5 |
| 75.9 to 78.2 | 0.9 | 3.1 | 7.9 | 14.1 | 23.0 | 7.2 |
| 78.2 to 80.4 | 0.4 | 1.0 | 2.9 | 5.0 | 7.5 | 2.5 |
| 80.4 to 82.6 | 0.4 | 1.5 | 3.6 | 6.3 | 10.1 | 3.2 |
| 82.6 to 84.9 | 0.7 | 2.0 | 6.2 | 8.9 | 15.3 | 4.8 |
| 84.9 to 87.1 | 0.2 | 0.7 | 2.0 | 3.3 | 5.4 | 1.7 |

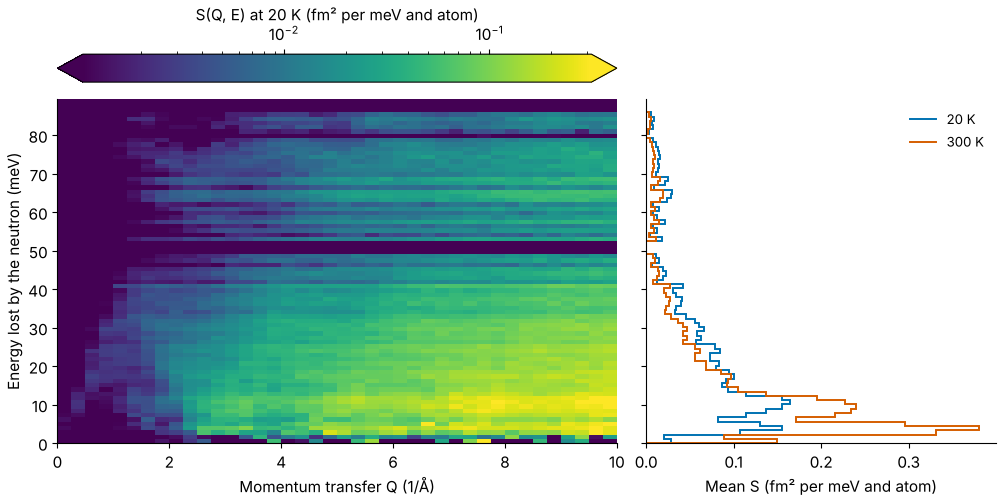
The coherent one-phonon scattering by a powder of F3 at 20 K (left, on a logarithmic scale), and its mean over Q from 2 to 10 1/Å at two temperatures (right). The speckle comes from sampling 100 vectors in each shell of Q.

These are the peaks of the mean spectrum at 20 K. A peak is a bin, 1.12 meV wide, that stands over three combined standard errors above the dip between it and any higher one. The search starts after the first bin that lies wholly above 0.1 THz, and at most the ten highest are listed.

| Energy (meV) | THz | S (fm² per meV and atom) | Standard error of S over ten batches of directions |
| --- | --- | --- | --- |
| 3.9 | 0.94 | 0.1551 | ±0.0066 |
| 10.6 | 2.56 | 0.1638 | ±0.0025 |
| 17.3 | 4.18 | 0.1007 | ±0.0022 |
| 24.0 | 5.80 | 0.0839 | ±0.0011 |
| 29.6 | 7.15 | 0.0656 | ±0.0010 |
| 37.4 | 9.04 | 0.0403 | ±0.0007 |
| 40.8 | 9.85 | 0.0425 | ±0.0002 |
| 44.1 | 10.66 | 0.0222 | ±0.0005 |
| 65.3 | 15.79 | 0.0292 | ±0.0004 |
| 68.7 | 16.60 | 0.0244 | ±0.0005 |

### Limits

As a test, six supercells were drawn from the harmonic phonons' own distribution of displacements, with zero-point motion. This is the rms force that the harmonic constants miss in them, as a share of the whole, at the first of 100, 300 and 600 K where it passes 40%. A large share need not shift an element's mean frequency much.

| T (K) | All atoms of F3 | F | Co | Mo |
| --- | --- | --- | --- | --- |
| 300 | 39% | 41% | 46% | 32% |
| 600 | 54% | 59% | 57% | 42% |

The bars cover the sampling alone. Incoherent scattering, absorption, scattering by several phonons and the modes' widths are left out, as is which Q and E an instrument can reach. With the force constants interpolated between the supercell's own wave vectors, F3 has imaginary modes down to 0.48i THz, which are left out of any sum that meets them. At q = (0, 0, −1/2) in the conventional cell's reciprocal axes, interpolation gives 0.48i THz, and a supercell that holds that wave vector gives 0.50i THz. So the structure may distort when cold, and values that hang on the lowest modes are unsure. In F3 54% of the rms force at 600 K isn't harmonic, so its values at that temperature and above are rough. For Co in F3 46% of the rms force isn't harmonic at 300 K, so that element's motion is rough from there. No separate long-range electric term is added to the phonons, so the splitting of longitudinal from transverse optical modes is missing at Γ and rough near it. The potential has no spins, and magnetic scattering is left out.

## Powder patterns and thermal motion of polymorph F3

DFT here is VASP in r²SCAN+rVV10.

The phonons here are calculated in the learned interatomic potential that was used for the structure search.

A powder pattern is how a laboratory would recognise the phase. The lines' places follow from the cell by Bragg's law, λ = 2d sin θ, and their strengths from the structure factor F = Σ f·exp(−2π² g·U·g)·exp(2πi g·r), summed over the atoms. Here g is the reciprocal vector of length 1/d, r an atom's place, U its tensor of mean square displacements, and f its scattering strength. For X-rays f starts at the atomic number and falls with sin θ/λ, and for neutrons it's a fixed length, which doesn't grow with the atomic number. Both come from standard tables for neutral, natural atoms. The wavelength is set to λ = 1.5406 Å (copper Kα₁) throughout.

Polymorph F3's values are those of ordering F3-1 (P1, 34 atoms) alone. It stands for 97% of the weight at 300 K, which is its own and that of any other orderings that weren't calculated and are assigned to it. It is periodic, so disorder among the sites isn't included.

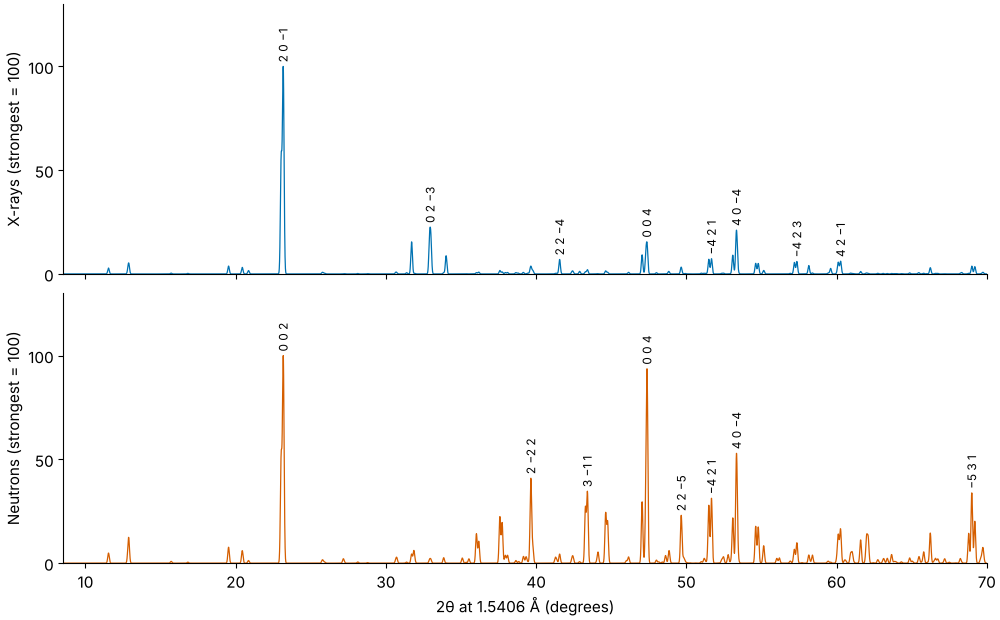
The calculated powder pattern of F3, for X-rays (top) and neutrons (bottom). Lines are given a full width of 0.12°, and some strong peaks are labelled, in the conventional cell of F3, by the reflection that adds the most at their top.

### Polymorph F3

DFT's static cell, in P1, has a = 7.668, b = 7.695 and c = 9.299 Å, with α = 112.7°, β = 112.6° and γ = 93.8°. The thermal strain comes from the learned potential's phonons in twelve strained cells. To first order it is the elastic compliance times Σ E·γ/V, where E is a mode's energy with its zero-point part, γ its Grüneisen tensor and V the volume. At 300 K that gives 0.39%, 0.54% and 0.03% along a, b and c. The cell then has a = 7.698, b = 7.737 and c = 9.302 Å, with α = 112.8°, β = 112.7° and γ = 93.9°, which is 0.8% larger in volume. The fractional coordinates are left as DFT's.

#### Thermal motion

An atom of mass m has U = Σ E·e·e*/(m·ω²), averaged over the mesh's wave vectors and summed over the branches, where E is a mode's energy with its zero-point part and e the atom's part of its eigenvector. These come from the learned potential's harmonic phonons, on a mesh of 8×8×8. A finite mesh misses a little of the longest waves' motion. At 300 K the distinct sites have the following, in Å², with B = 8π²U for the mean.

| Element and Wyckoff letter | x | y | z | Least U | Middle | Greatest | Mean U | B |
| --- | --- | --- | --- | --- | --- | --- | --- | --- |
| F a | 0.8431 | 0.3694 | 0.7347 | 0.0053 | 0.0593 | 0.0772 | 0.0473 | 3.73 |
| F a | 0.6551 | 0.9797 | 0.4888 | 0.0070 | 0.0151 | 0.0393 | 0.0204 | 1.61 |
| F a | 0.4765 | 0.9475 | 0.7354 | 0.0065 | 0.0078 | 0.0355 | 0.0166 | 1.31 |
| F a | 0.2132 | 0.7905 | 0.7356 | 0.0065 | 0.0079 | 0.0355 | 0.0166 | 1.31 |
| F a | 0.1108 | 0.6281 | 0.2616 | 0.0052 | 0.0297 | 0.0443 | 0.0264 | 2.08 |
| F a | 0.2843 | 0.9833 | 0.4669 | 0.0064 | 0.0132 | 0.0237 | 0.0144 | 1.14 |
| F a | 0.5887 | 0.1069 | 0.2210 | 0.0053 | 0.0250 | 0.0315 | 0.0206 | 1.63 |
| F a | 0.9580 | 0.1808 | 0.4709 | 0.0062 | 0.0167 | 0.0379 | 0.0203 | 1.60 |
| F a | 0.2311 | 0.0691 | 0.9990 | 0.0064 | 0.0144 | 0.0270 | 0.0160 | 1.26 |
| F a | 0.7225 | 0.9283 | 0.9964 | 0.0064 | 0.0144 | 0.0270 | 0.0159 | 1.26 |
| F a | 0.0402 | 0.7443 | 0.9966 | 0.0067 | 0.0165 | 0.0520 | 0.0251 | 1.98 |
| F a | 0.9104 | 0.2506 | 0.9933 | 0.0067 | 0.0165 | 0.0520 | 0.0251 | 1.98 |
| F a | 0.7862 | 0.5056 | 0.4838 | 0.0070 | 0.0150 | 0.0393 | 0.0204 | 1.61 |
| F a | 0.5931 | 0.6192 | 0.2357 | 0.0067 | 0.0293 | 0.0395 | 0.0252 | 1.99 |
| F a | 0.4589 | 0.6563 | 0.4798 | 0.0058 | 0.0121 | 0.0333 | 0.0171 | 1.35 |
| F a | 0.9744 | 0.8194 | 0.4756 | 0.0058 | 0.0121 | 0.0332 | 0.0170 | 1.35 |
| F a | 0.1387 | 0.4844 | 0.4705 | 0.0064 | 0.0132 | 0.0237 | 0.0144 | 1.14 |
| F a | 0.4237 | 0.4926 | 0.7227 | 0.0069 | 0.0144 | 0.0412 | 0.0208 | 1.64 |
| F a | 0.4653 | 0.2868 | 0.4666 | 0.0062 | 0.0167 | 0.0378 | 0.0202 | 1.60 |
| F a | 0.2583 | 0.2272 | 0.7230 | 0.0069 | 0.0144 | 0.0412 | 0.0208 | 1.64 |
| F a | 0.5447 | 0.2529 | 0.0047 | 0.0070 | 0.0152 | 0.0211 | 0.0144 | 1.14 |
| F a | 0.4136 | 0.7485 | 0.0003 | 0.0070 | 0.0152 | 0.0211 | 0.0144 | 1.14 |
| F a | 0.2179 | 0.4473 | 0.9974 | 0.0065 | 0.0173 | 0.0469 | 0.0236 | 1.86 |
| F a | 0.7371 | 0.5523 | 0.0021 | 0.0065 | 0.0173 | 0.0470 | 0.0236 | 1.86 |
| F a | 0.8475 | 0.8663 | 0.7367 | 0.0063 | 0.0248 | 0.0450 | 0.0254 | 2.00 |
| F a | 0.1033 | 0.1288 | 0.2556 | 0.0061 | 0.0260 | 0.0351 | 0.0224 | 1.77 |
| Co a | 0.7167 | 0.2390 | 0.4789 | 0.0052 | 0.0071 | 0.0076 | 0.0067 | 0.53 |
| Co a | 0.9773 | 0.9994 | 0.9987 | 0.0058 | 0.0062 | 0.0074 | 0.0065 | 0.51 |
| Co a | 0.4533 | 0.4743 | 0.9503 | 0.0065 | 0.0072 | 0.0077 | 0.0072 | 0.56 |
| Mo a | 0.2378 | 0.7598 | 0.5202 | 0.0042 | 0.0049 | 0.0053 | 0.0048 | 0.38 |
| Mo a | 0.9740 | 0.4964 | 0.9927 | 0.0044 | 0.0062 | 0.0070 | 0.0059 | 0.46 |
| Mo a | 0.4620 | 0.9839 | 0.9683 | 0.0043 | 0.0053 | 0.0057 | 0.0051 | 0.40 |
| Mo a | 0.2343 | 0.2559 | 0.5131 | 0.0051 | 0.0051 | 0.0059 | 0.0053 | 0.42 |
| Mo a | 0.7192 | 0.7411 | 0.4833 | 0.0049 | 0.0053 | 0.0065 | 0.0056 | 0.44 |

| T (K) | Mean U of F | Mean U of Co | Mean U of Mo |
| --- | --- | --- | --- |
| 0 | 0.0046 | 0.0017 | 0.0011 |
| 100 | 0.0084 | 0.0028 | 0.0021 |
| 200 | 0.0145 | 0.0047 | 0.0037 |
| 300 | 0.0209 | 0.0068 | 0.0053 |
| 400 | 0.0275 | 0.0089 | 0.0070 |
| 600 | 0.0409 | 0.0132 | 0.0105 |
| 900 | 0.0610 | 0.0197 | 0.0156 |

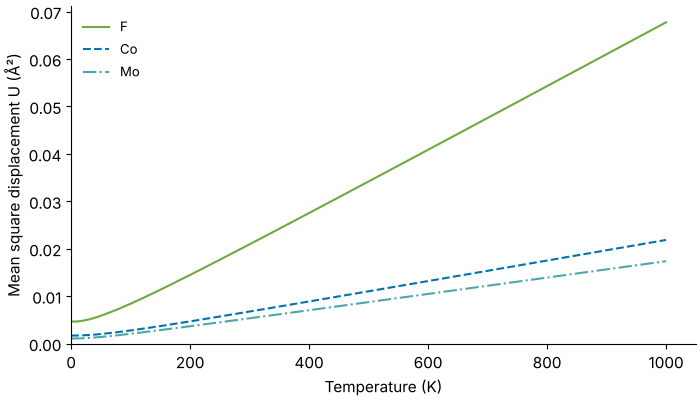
The harmonic mean square displacement along one direction in F3, averaged over directions and over each element's atoms. What remains at 0 K is zero-point motion.

#### The strongest X-ray line, worked through

For 0 2 −1, d = 3.8594 Å, so 2θ = 23.03° and sin θ/λ = 0.1296 per Å. Each element's sum is over its atoms in the calculated cell of 34, and holds their phases and thermal factors.

| Element | f (electrons) | Sum, real part | Imaginary part |
| --- | --- | --- | --- |
| F | 7.88 | 4.011 | −0.015 |
| Co | 23.65 | 2.971 | −0.016 |
| Mo | 37.04 | 4.961 | −0.020 |

Adding f times each sum gives |F| = 285.6 electrons. The line's strength is |F|² times the number of equivalent reflections, 2, times the Lorentz and polarisation factor (1 + cos²2θ)/(sin²θ·cos θ) = 47.3. Neutrons have the same form without the factor 1 + cos²2θ.

#### Lines

From 2θ = 3.1° to 70°, 181 distinct reflections reach 1% of the strongest for X-rays or for neutrons. These are the 150 strongest. Reflections that overlap are listed apart.

| h k l | d (Å) | 2θ (°) | Equivalents | X-ray F (electrons) | X-ray strength (strongest = 100) | Neutron F (fm) | Neutron strength (strongest = 100) |
| --- | --- | --- | --- | --- | --- | --- | --- |
| 0 0 1 | 7.6672 | 11.53 | 2 | 32.4 | 5.3 | 10.1 | 6.0 |
| 0 1 0 | 6.8953 | 12.83 | 2 | 16.8 | 1.2 | 6.5 | 2.0 |
| 0 1 −1 | 6.8939 | 12.83 | 2 | 16.8 | 1.2 | 6.5 | 2.0 |
| 1 0 0 | 6.8670 | 12.88 | 2 | 32.3 | 4.2 | 11.5 | 6.3 |
| 1 0 −1 | 6.8666 | 12.88 | 2 | 32.3 | 4.2 | 11.6 | 6.3 |
| −1 1 1 | 4.5430 | 19.52 | 2 | 45.4 | 3.6 | 15.1 | 4.8 |
| 1 −1 1 | 4.5424 | 19.53 | 2 | 45.0 | 3.5 | 14.9 | 4.6 |
| 1 1 0 | 4.3425 | 20.44 | 2 | 43.4 | 3.0 | 14.0 | 3.7 |
| 1 1 −2 | 4.3416 | 20.44 | 2 | 43.2 | 2.9 | 13.9 | 3.7 |
| 0 2 −1 | 3.8594 | 23.03 | 2 | 285.6 | 100.0 | 63.4 | 61.0 |
| 2 0 −1 | 3.8399 | 23.14 | 2 | 283.7 | 97.6 | 62.1 | 58.0 |
| 0 0 2 | 3.8336 | 23.18 | 2 | 287.0 | 99.5 | 69.4 | 72.2 |
| 2 −1 1 | 2.9074 | 30.73 | 2 | 23.4 | 0.4 | 12.6 | 1.4 |
| 2 −2 0 | 2.8195 | 31.71 | 2 | 215.1 | 28.8 | 25.4 | 5.3 |
| 1 2 0 | 2.8070 | 31.86 | 2 | 13.2 | 0.1 | 21.0 | 3.6 |
| 1 2 −3 | 2.8063 | 31.86 | 2 | 13.0 | 0.1 | 20.7 | 3.5 |
| 0 2 1 | 2.7202 | 32.90 | 2 | 161.2 | 14.9 | 11.2 | 1.0 |
| 0 2 −3 | 2.7195 | 32.91 | 2 | 161.3 | 14.9 | 11.2 | 1.0 |
| 2 0 1 | 2.7131 | 32.99 | 2 | 161.5 | 14.9 | 11.5 | 1.0 |
| 2 0 −3 | 2.7129 | 32.99 | 2 | 161.4 | 14.9 | 11.6 | 1.0 |
| −2 2 1 | 2.6464 | 33.84 | 2 | 32.6 | 0.6 | 14.8 | 1.6 |
| 2 −2 1 | 2.6462 | 33.85 | 2 | 32.4 | 0.6 | 14.8 | 1.6 |
| 2 2 −2 | 2.6341 | 34.01 | 2 | 174.8 | 16.3 | 4.0 | 0.1 |
| 0 0 3 | 2.5557 | 35.08 | 2 | 10.5 | 0.1 | 21.1 | 3.0 |
| 2 2 −1 | 2.4914 | 36.02 | 2 | 22.2 | 0.2 | 24.0 | 3.7 |
| 1 −3 1 | 2.4912 | 36.02 | 2 | 38.3 | 0.7 | 38.2 | 9.5 |
| 2 2 −3 | 2.4910 | 36.03 | 2 | 23.4 | 0.3 | 25.0 | 4.1 |
| −3 1 1 | 2.4807 | 36.18 | 2 | 59.4 | 1.6 | 44.5 | 12.8 |
| 1 3 −2 | 2.3912 | 37.58 | 2 | 84.9 | 3.1 | 67.2 | 27.3 |
| 3 1 −2 | 2.3820 | 37.74 | 2 | 65.9 | 1.8 | 62.9 | 23.7 |
| 1 −3 0 | 2.3694 | 37.94 | 2 | 40.7 | 0.7 | 20.9 | 2.6 |
| 1 −3 2 | 2.3691 | 37.95 | 2 | 36.5 | 0.6 | 18.5 | 2.0 |
| −3 1 2 | 2.3602 | 38.10 | 2 | 41.7 | 0.7 | 20.9 | 2.6 |
| 3 −1 0 | 2.3602 | 38.10 | 2 | 37.6 | 0.6 | 18.6 | 2.0 |
| 3 0 0 | 2.2890 | 39.33 | 2 | 8.6 | 0.0 | 18.5 | 1.9 |
| 3 0 −3 | 2.2889 | 39.33 | 2 | 8.3 | 0.0 | 18.2 | 1.8 |
| −2 2 2 | 2.2715 | 39.65 | 2 | 91.1 | 3.2 | 66.7 | 24.4 |
| 2 −2 2 | 2.2712 | 39.65 | 2 | 91.3 | 3.2 | 66.6 | 24.3 |
| 1 2 1 | 2.2649 | 39.77 | 2 | 64.9 | 1.6 | 29.0 | 4.6 |
| 1 2 −4 | 2.2643 | 39.78 | 2 | 64.6 | 1.6 | 29.2 | 4.6 |
| 2 −3 0 | 2.1855 | 41.28 | 2 | 24.5 | 0.2 | 17.3 | 1.5 |
| 2 −3 1 | 2.1854 | 41.28 | 2 | 24.6 | 0.2 | 17.4 | 1.5 |
| 2 2 0 | 2.1713 | 41.56 | 2 | 137.7 | 6.5 | 23.3 | 2.7 |
| 2 2 −4 | 2.1708 | 41.57 | 2 | 138.0 | 6.5 | 23.0 | 2.7 |
| 2 0 2 | 2.1277 | 42.45 | 2 | 53.0 | 0.9 | 18.2 | 1.6 |
| 2 0 −4 | 2.1275 | 42.45 | 2 | 53.6 | 0.9 | 18.7 | 1.7 |
| −1 3 1 | 2.0891 | 43.27 | 2 | 55.8 | 1.0 | 59.0 | 16.3 |
| 1 −3 3 | 2.0887 | 43.28 | 2 | 55.3 | 1.0 | 58.6 | 16.1 |
| −3 1 3 | 2.0827 | 43.41 | 2 | 78.1 | 1.9 | 66.5 | 20.6 |
| 3 −1 1 | 2.0827 | 43.41 | 2 | 78.3 | 1.9 | 66.9 | 20.9 |
| 3 2 −2 | 2.0510 | 44.12 | 2 | 16.5 | 0.1 | 26.2 | 3.1 |
| 3 2 −3 | 2.0509 | 44.12 | 2 | 17.5 | 0.1 | 26.8 | 3.2 |
| 1 3 0 | 2.0291 | 44.62 | 2 | 67.6 | 1.3 | 57.4 | 14.7 |
| 1 3 −4 | 2.0287 | 44.63 | 2 | 67.3 | 1.3 | 57.3 | 14.6 |
| 3 1 0 | 2.0234 | 44.75 | 2 | 46.3 | 0.6 | 51.2 | 11.6 |
| 3 1 −4 | 2.0231 | 44.76 | 2 | 46.6 | 0.6 | 51.4 | 11.7 |
| 3 0 1 | 1.9654 | 46.15 | 2 | 52.0 | 0.7 | 20.7 | 1.8 |
| 3 0 −4 | 1.9652 | 46.15 | 2 | 52.2 | 0.7 | 21.2 | 1.9 |
| 0 4 −2 | 1.9297 | 47.05 | 2 | 256.9 | 17.1 | 94.5 | 36.3 |
| 4 0 −2 | 1.9200 | 47.31 | 2 | 252.3 | 16.3 | 90.3 | 32.8 |
| 3 2 −1 | 1.9184 | 47.35 | 2 | 12.9 | 0.0 | 27.2 | 3.0 |
| 3 2 −4 | 1.9182 | 47.35 | 2 | 12.5 | 0.0 | 26.7 | 2.9 |
| 0 0 4 | 1.9168 | 47.39 | 2 | 298.5 | 22.8 | 158.0 | 100.0 |
| 0 4 −1 | 1.8715 | 48.61 | 2 | 14.7 | 0.1 | 24.4 | 2.3 |
| 0 4 −3 | 1.8712 | 48.62 | 2 | 13.4 | 0.0 | 24.1 | 2.2 |
| −1 2 3 | 1.8639 | 48.82 | 2 | 67.8 | 1.1 | 19.9 | 1.5 |
| 1 −2 4 | 1.8636 | 48.83 | 2 | 67.6 | 1.1 | 20.1 | 1.5 |
| 4 0 −1 | 1.8625 | 48.86 | 2 | 16.3 | 0.1 | 25.2 | 2.4 |
| 4 0 −3 | 1.8624 | 48.86 | 2 | 14.7 | 0.1 | 24.8 | 2.3 |
| 1 2 2 | 1.8350 | 49.64 | 2 | 84.3 | 1.6 | 37.7 | 5.3 |
| 1 2 −5 | 1.8346 | 49.65 | 2 | 84.1 | 1.6 | 37.7 | 5.3 |
| 2 2 1 | 1.8345 | 49.66 | 2 | 79.1 | 1.4 | 49.0 | 8.9 |
| 2 2 −5 | 1.8341 | 49.67 | 2 | 80.5 | 1.5 | 49.5 | 9.1 |
| 1 4 −2 | 1.8291 | 49.81 | 2 | 11.3 | 0.0 | 20.3 | 1.5 |
| 1 4 −3 | 1.8290 | 49.82 | 2 | 11.1 | 0.0 | 20.6 | 1.6 |
| 2 −4 1 | 1.7732 | 51.50 | 2 | 248.8 | 13.1 | 98.2 | 33.6 |
| −4 2 1 | 1.7675 | 51.67 | 2 | 255.1 | 13.7 | 105.1 | 38.3 |
| 3 1 1 | 1.7426 | 52.47 | 2 | 41.6 | 0.4 | 22.5 | 1.7 |
| 3 1 −5 | 1.7424 | 52.48 | 2 | 43.6 | 0.4 | 24.1 | 2.0 |
| 1 4 −1 | 1.7332 | 52.77 | 2 | 13.1 | 0.0 | 27.5 | 2.5 |
| 1 4 −4 | 1.7329 | 52.78 | 2 | 13.8 | 0.0 | 27.5 | 2.5 |
| 0 4 0 | 1.7238 | 53.08 | 2 | 206.9 | 8.4 | 63.2 | 13.2 |
| 0 4 −4 | 1.7235 | 53.10 | 2 | 206.8 | 8.4 | 62.9 | 13.1 |
| 0 2 3 | 1.7169 | 53.31 | 2 | 185.7 | 6.7 | 56.7 | 10.6 |
| 4 0 0 | 1.7168 | 53.32 | 2 | 205.7 | 8.3 | 61.9 | 12.6 |
| 4 0 −4 | 1.7167 | 53.32 | 2 | 205.4 | 8.2 | 61.7 | 12.6 |
| 0 2 −5 | 1.7166 | 53.33 | 2 | 185.8 | 6.7 | 56.7 | 10.6 |
| 3 2 0 | 1.7157 | 53.36 | 2 | 58.8 | 0.7 | 31.8 | 3.3 |
| 3 2 −5 | 1.7154 | 53.37 | 2 | 58.0 | 0.7 | 31.6 | 3.3 |
| 2 0 3 | 1.7151 | 53.38 | 2 | 185.4 | 6.7 | 56.3 | 10.4 |
| 2 0 −5 | 1.7150 | 53.38 | 2 | 185.0 | 6.7 | 56.0 | 10.3 |
| 2 4 −3 | 1.6791 | 54.61 | 2 | 226.5 | 9.5 | 82.7 | 21.7 |
| 4 2 −3 | 1.6743 | 54.79 | 2 | 225.9 | 9.4 | 82.2 | 21.3 |
| 3 0 2 | 1.6645 | 55.13 | 2 | 75.8 | 1.0 | 34.0 | 3.6 |
| 3 0 −5 | 1.6644 | 55.14 | 2 | 75.7 | 1.0 | 33.8 | 3.6 |
| 2 4 −2 | 1.6403 | 56.02 | 2 | 13.2 | 0.0 | 21.9 | 1.5 |
| 4 2 −2 | 1.6358 | 56.19 | 2 | 15.9 | 0.0 | 23.0 | 1.6 |
| 4 2 −4 | 1.6357 | 56.19 | 2 | 15.1 | 0.0 | 22.3 | 1.5 |
| −2 4 1 | 1.6095 | 57.19 | 2 | 175.6 | 5.1 | 36.3 | 3.9 |
| 2 −4 3 | 1.6093 | 57.20 | 2 | 176.0 | 5.2 | 36.6 | 3.9 |
| −4 2 3 | 1.6052 | 57.36 | 2 | 183.6 | 5.6 | 45.6 | 6.1 |
| 4 −2 1 | 1.6051 | 57.36 | 2 | 183.3 | 5.6 | 45.0 | 5.9 |
| −2 2 4 | 1.5853 | 58.14 | 2 | 152.9 | 3.8 | 28.2 | 2.3 |
| 2 −2 4 | 1.5851 | 58.15 | 2 | 153.5 | 3.8 | 28.7 | 2.4 |
| 1 4 0 | 1.5794 | 58.38 | 2 | 53.3 | 0.5 | 29.0 | 2.4 |
| 1 4 −5 | 1.5790 | 58.40 | 2 | 52.8 | 0.4 | 29.2 | 2.4 |
| 2 2 2 | 1.5501 | 59.60 | 2 | 128.3 | 2.5 | 10.8 | 0.3 |
| 2 2 −6 | 1.5497 | 59.61 | 2 | 128.8 | 2.5 | 10.0 | 0.3 |
| 0 4 −5 | 1.5398 | 60.03 | 2 | 49.0 | 0.4 | 23.1 | 1.5 |
| 2 4 −1 | 1.5382 | 60.10 | 2 | 185.5 | 5.1 | 54.0 | 8.0 |
| 2 4 −5 | 1.5379 | 60.12 | 2 | 185.3 | 5.1 | 53.7 | 7.9 |
| −1 2 4 | 1.5359 | 60.20 | 2 | 55.6 | 0.5 | 23.1 | 1.4 |
| 1 −2 5 | 1.5357 | 60.21 | 2 | 55.3 | 0.5 | 22.9 | 1.4 |
| 4 0 1 | 1.5351 | 60.24 | 2 | 48.8 | 0.4 | 23.5 | 1.5 |
| 4 0 −5 | 1.5350 | 60.24 | 2 | 49.5 | 0.4 | 23.8 | 1.5 |
| 4 2 −1 | 1.5344 | 60.27 | 2 | 185.1 | 5.1 | 53.5 | 7.8 |
| 4 2 −5 | 1.5342 | 60.28 | 2 | 184.8 | 5.1 | 53.3 | 7.7 |
| −1 3 3 | 1.5193 | 60.93 | 2 | 15.6 | 0.0 | 29.0 | 2.3 |
| 1 −3 5 | 1.5190 | 60.94 | 2 | 15.5 | 0.0 | 28.8 | 2.2 |
| −3 1 5 | 1.5168 | 61.04 | 2 | 35.8 | 0.2 | 33.7 | 3.0 |
| 3 −1 3 | 1.5168 | 61.04 | 2 | 35.1 | 0.2 | 33.2 | 2.9 |
| 3 2 1 | 1.5045 | 61.59 | 2 | 82.5 | 1.0 | 48.6 | 6.2 |
| 3 2 −6 | 1.5042 | 61.61 | 2 | 82.1 | 1.0 | 48.3 | 6.1 |
| 1 3 2 | 1.4958 | 61.99 | 2 | 50.8 | 0.4 | 53.1 | 7.4 |
| 1 3 −6 | 1.4954 | 62.01 | 2 | 50.8 | 0.4 | 53.2 | 7.4 |
| 3 1 2 | 1.4934 | 62.10 | 2 | 33.9 | 0.2 | 52.1 | 7.0 |
| 3 1 −6 | 1.4932 | 62.11 | 2 | 33.8 | 0.2 | 51.9 | 7.0 |
| 1 5 −2 | 1.4665 | 63.37 | 2 | 38.5 | 0.2 | 24.2 | 1.5 |
| 1 5 −4 | 1.4664 | 63.38 | 2 | 37.8 | 0.2 | 23.5 | 1.4 |
| 2 −5 1 | 1.4606 | 63.66 | 2 | 30.0 | 0.1 | 30.5 | 2.3 |
| 2 −5 2 | 1.4605 | 63.66 | 2 | 29.5 | 0.1 | 29.9 | 2.2 |
| −1 4 2 | 1.4365 | 64.86 | 2 | 62.0 | 0.5 | 25.6 | 1.6 |
| 1 −4 5 | 1.4362 | 64.87 | 2 | 61.0 | 0.5 | 25.0 | 1.5 |
| 5 −1 0 | 1.4181 | 65.80 | 2 | 34.9 | 0.1 | 36.9 | 3.3 |
| −5 1 4 | 1.4181 | 65.80 | 2 | 35.1 | 0.2 | 36.8 | 3.2 |
| 1 4 1 | 1.4101 | 66.22 | 2 | 69.4 | 0.6 | 36.6 | 3.2 |
| 4 −4 0 | 1.4098 | 66.24 | 2 | 192.2 | 4.4 | 69.3 | 11.4 |
| 1 4 −6 | 1.4097 | 66.24 | 2 | 68.6 | 0.6 | 36.2 | 3.1 |
| 2 4 −6 | 1.4032 | 66.59 | 2 | 47.6 | 0.3 | 24.7 | 1.4 |
| 5 0 −5 | 1.3733 | 68.24 | 2 | 44.8 | 0.2 | 24.7 | 1.4 |
| 3 −5 1 | 1.3636 | 68.79 | 2 | 71.5 | 0.6 | 88.5 | 17.6 |
| −5 3 1 | 1.3601 | 68.99 | 2 | 52.5 | 0.3 | 80.6 | 14.5 |
| 0 4 2 | 1.3601 | 68.99 | 2 | 176.0 | 3.4 | 79.0 | 14.0 |
| 0 4 −6 | 1.3598 | 69.01 | 2 | 175.8 | 3.4 | 78.5 | 13.8 |
| 4 0 2 | 1.3566 | 69.20 | 2 | 172.9 | 3.3 | 74.5 | 12.4 |
| 4 0 −6 | 1.3565 | 69.20 | 2 | 172.8 | 3.3 | 74.6 | 12.4 |
| −3 2 5 | 1.3479 | 69.71 | 2 | 53.1 | 0.3 | 26.2 | 1.5 |
| 3 −2 4 | 1.3478 | 69.71 | 2 | 54.3 | 0.3 | 27.6 | 1.7 |
| −2 2 5 | 1.3472 | 69.75 | 2 | 67.6 | 0.5 | 38.2 | 3.2 |
| 2 −2 5 | 1.3470 | 69.76 | 2 | 67.5 | 0.5 | 38.0 | 3.2 |

### Limits

As a test, six supercells were drawn from the harmonic phonons' own distribution of displacements, with zero-point motion. This is the rms force that the harmonic constants miss in them, as a share of the whole, at the first of 100, 300 and 600 K where it passes 40%. A large share need not shift an element's mean frequency much.

| T (K) | All atoms of F3 | F | Co | Mo |
| --- | --- | --- | --- | --- |
| 300 | 39% | 41% | 46% | 32% |
| 600 | 54% | 59% | 57% | 42% |

Texture, absorption, anomalous scattering and diffuse scattering are left out. Each ordering is periodic, so lines that come only from its order would be weaker, broader or absent in a disordered sample. The neutron pattern is the nuclei's alone, with no magnetic lines. With the force constants interpolated between the supercell's own wave vectors, F3 has imaginary modes down to 0.48i THz, which are left out of any sum that meets them. At q = (0, 0, −1/2) in the conventional cell's reciprocal axes, interpolation gives 0.48i THz, and a supercell that holds that wave vector gives 0.50i THz. So the structure may distort when cold, and values that hang on the lowest modes are unsure. In F3 54% of the rms force at 600 K isn't harmonic, so its values at that temperature and above are rough. For Co in F3 46% of the rms force isn't harmonic at 300 K, so that element's motion is rough from there. No separate long-range electric term is added to the phonons, so the splitting of longitudinal from transverse optical modes is missing at Γ and rough near it. Fluorescence from Co would raise the background at this wavelength (copper Kα₁).

## Local structure and the atoms' vibrations of polymorph F3

The phonons here are calculated in the learned interatomic potential that was used for the structure search.

Total scattering and X-ray absorption fine structure see distances between atoms, blurred by vibration. Neighbours tend to move together, so the blur is less than their separate motions would give. For two atoms joined by the unit vector d, the mean square relative displacement is σ² = d·U₁·d + d·U₂·d − 2⟨(d·u₁)(d·u₂)⟩, where U is an atom's own mean square displacement and the last term is summed over all the phonons with their phases.

Polymorph F3's values are those of ordering F3-1 (P1, 34 atoms) alone. It stands for 97% of the weight at 300 K, which is its own and that of any other orderings that weren't calculated and are assigned to it. It is periodic, so disorder among the sites isn't included.

### Polymorph F3

The phonons are the learned potential's, from a supercell of 476 atoms and a mesh of 8×8×8 wave vectors. Distances are those of its static structure, with no thermal expansion.

#### Near contacts

Each row is a set of contacts that symmetry makes equal, in the first shell of its two elements. Two elements are listed if their shortest distance is within 1.25 times the larger of their nearest-neighbour distances. A shell ends at the widest gap in their distances that begins within 1.35 times the shortest. σ² is in Å². The last column is the share of the two atoms' separate motion at 300 K that their moving together removes.

| Pair | Length (Å) | In the primitive cell | σ² at 20 K | σ² at 100 K | σ² at 200 K | σ² at 300 K | σ² at 450 K | σ² at 600 K | Correlation |
| --- | --- | --- | --- | --- | --- | --- | --- | --- | --- |
| F–F | 2.240 | 1 | 0.0035 | 0.0035 | 0.0037 | 0.0042 | 0.0053 | 0.0066 | 71% |
| F–F | 2.300 | 1 | 0.0039 | 0.0039 | 0.0043 | 0.0050 | 0.0064 | 0.0081 | 79% |
| Co–F | 1.975 | 2 | 0.0028 | 0.0030 | 0.0035 | 0.0044 | 0.0058 | 0.0074 | 72% |
| Co–F | 1.997 | 1 | 0.0028 | 0.0030 | 0.0037 | 0.0046 | 0.0062 | 0.0080 | 61% |
| Co–F | 1.998 | 1 | 0.0027 | 0.0029 | 0.0035 | 0.0043 | 0.0058 | 0.0074 | 59% |
| Co–F | 2.006 | 2 | 0.0030 | 0.0032 | 0.0039 | 0.0050 | 0.0067 | 0.0086 | 65% |
| Co–F | 2.015 | 1 | 0.0029 | 0.0031 | 0.0038 | 0.0048 | 0.0065 | 0.0083 | 54% |
| Co–F | 2.029 | 2 | 0.0030 | 0.0033 | 0.0041 | 0.0052 | 0.0071 | 0.0091 | 64% |
| Co–F | 2.041 | 1 | 0.0030 | 0.0033 | 0.0042 | 0.0054 | 0.0075 | 0.0096 | 55% |
| Co–F | 2.047 | 2 | 0.0035 | 0.0039 | 0.0051 | 0.0067 | 0.0093 | 0.0121 | 58% |
| Co–F | 2.048 | 2 | 0.0032 | 0.0035 | 0.0045 | 0.0059 | 0.0081 | 0.0105 | 58% |
| Co–F | 2.052 | 2 | 0.0032 | 0.0035 | 0.0045 | 0.0058 | 0.0079 | 0.0102 | 64% |
| Co–F | 2.104 | 2 | 0.0046 | 0.0056 | 0.0083 | 0.0114 | 0.0163 | 0.0214 | 45% |
| Co–F | 2.196 | 1 | 0.0041 | 0.0054 | 0.0082 | 0.0114 | 0.0164 | 0.0216 | 21% |
| Mo–F | 1.892 | 1 | 0.0018 | 0.0018 | 0.0019 | 0.0021 | 0.0026 | 0.0031 | 83% |
| Mo–F | 1.909 | 2 | 0.0018 | 0.0018 | 0.0019 | 0.0021 | 0.0026 | 0.0031 | 86% |
| Mo–F | 1.918 | 2 | 0.0018 | 0.0018 | 0.0019 | 0.0021 | 0.0026 | 0.0032 | 84% |
| Mo–F | 1.919 | 2 | 0.0018 | 0.0018 | 0.0019 | 0.0022 | 0.0026 | 0.0032 | 84% |
| Mo–F | 1.921 | 1 | 0.0019 | 0.0019 | 0.0020 | 0.0023 | 0.0028 | 0.0035 | 76% |
| Mo–F | 1.928 | 1 | 0.0019 | 0.0019 | 0.0020 | 0.0022 | 0.0027 | 0.0033 | 81% |
| Mo–F | 1.956 | 1 | 0.0020 | 0.0020 | 0.0022 | 0.0025 | 0.0031 | 0.0039 | 78% |
| Mo–F | 1.964 | 1 | 0.0019 | 0.0019 | 0.0020 | 0.0022 | 0.0027 | 0.0033 | 77% |
| Mo–F | 1.969 | 2 | 0.0021 | 0.0021 | 0.0023 | 0.0027 | 0.0034 | 0.0042 | 79% |
| Mo–F | 1.976 | 2 | 0.0022 | 0.0022 | 0.0025 | 0.0029 | 0.0038 | 0.0048 | 76% |
| Mo–F | 1.980 | 2 | 0.0021 | 0.0021 | 0.0023 | 0.0026 | 0.0033 | 0.0041 | 77% |
| Mo–F | 1.982 | 1 | 0.0020 | 0.0021 | 0.0023 | 0.0026 | 0.0034 | 0.0042 | 72% |
| Mo–F | 1.985 | 2 | 0.0021 | 0.0022 | 0.0024 | 0.0028 | 0.0035 | 0.0044 | 77% |
| Mo–F | 1.999 | 2 | 0.0022 | 0.0022 | 0.0025 | 0.0029 | 0.0037 | 0.0046 | 76% |
| Mo–F | 2.001 | 2 | 0.0023 | 0.0023 | 0.0026 | 0.0030 | 0.0039 | 0.0049 | 73% |
| Mo–F | 2.015 | 2 | 0.0022 | 0.0022 | 0.0024 | 0.0029 | 0.0037 | 0.0046 | 74% |
| Mo–F | 2.035 | 2 | 0.0022 | 0.0022 | 0.0024 | 0.0029 | 0.0037 | 0.0046 | 76% |
| Mo–F | 2.050 | 2 | 0.0025 | 0.0026 | 0.0030 | 0.0036 | 0.0048 | 0.0061 | 73% |
| Mo–F | 2.060 | 1 | 0.0021 | 0.0022 | 0.0025 | 0.0030 | 0.0039 | 0.0048 | 69% |
| Mo–F | 2.106 | 2 | 0.0029 | 0.0031 | 0.0037 | 0.0047 | 0.0064 | 0.0082 | 62% |

Where a shell is narrow, a measurement sees its thermal σ² and the static variance of its lengths added together. By kind, and split at any gap of over 0.2 Å, these are:

| Pair | Contacts in the primitive cell | Mean length (Å) | Static variance (Å²) | Thermal σ² at 20 K (Å²) | At 300 K | Range of lengths (Å) | Range of σ² at 300 K |
| --- | --- | --- | --- | --- | --- | --- | --- |
| F–F | 2 | 2.270 | 0.0009 | 0.0037 | 0.0046 | 2.240 to 2.300 | 0.0042 to 0.0050 |
| Co–F | 19 | 2.040 | 0.0025 | 0.0033 | 0.0063 | 1.975 to 2.196 | 0.0043 to 0.0114 |
| Mo–F | 33 | 1.983 | 0.0030 | 0.0021 | 0.0028 | 1.892 to 2.106 | 0.0021 to 0.0047 |

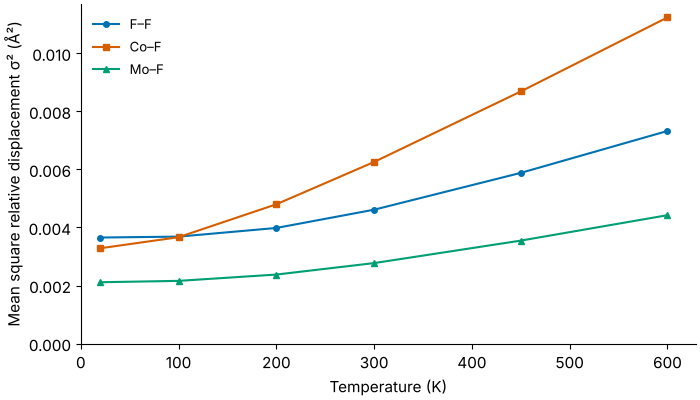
The mean σ² of each kind of near contact in F3. A stiff bond has a small value that rises slowly.

#### Pair distribution

Every pair within 13.5 Å adds a Gaussian of variance σ² at its distance. With ρᵢⱼ(r) the pairs of two elements per Å and per atom, each counted from both of its atoms, ρ the atoms per Å³ and w an element's weight, G(r) = Σ wᵢ·wⱼ·ρᵢⱼ(r)/(⟨w⟩²·r) − 4πr·ρ. Here ρ = 1/13.411. For X-rays w is taken as the atomic number, and for neutrons it is the natural element's scattering length in pymatgen's table. At 300 K, in 1/Å²:

| r (Å) | X-rays | neutrons |
| --- | --- | --- |
| 1.20 | −1.12 | −1.12 |
| 1.30 | −1.22 | −1.22 |
| 1.40 | −1.31 | −1.31 |
| 1.50 | −1.41 | −1.41 |
| 1.60 | −1.50 | −1.50 |
| 1.70 | −1.59 | −1.59 |
| 1.80 | −1.42 | −1.49 |
| 1.90 | 4.44 | 2.83 |
| 2.00 | 8.24 | 5.20 |
| 2.10 | 1.86 | 0.49 |
| 2.20 | −1.33 | −1.43 |
| 2.30 | −1.82 | −1.42 |
| 2.40 | −1.73 | −0.70 |
| 2.50 | −1.43 | 0.45 |
| 2.60 | −1.18 | 1.42 |
| 2.70 | −1.03 | 2.08 |
| 2.80 | −1.17 | 1.85 |
| 2.90 | −1.60 | 0.70 |
| 3.00 | −2.11 | −0.68 |
| 3.10 | −2.47 | −1.66 |
| 3.20 | −2.59 | −2.06 |
| 3.30 | −2.25 | −1.96 |
| 3.40 | −1.24 | −1.48 |
| 3.50 | −1.64 | −1.36 |
| 3.60 | −2.00 | −1.49 |
| 3.70 | −0.98 | −1.25 |
| 3.80 | 4.18 | 0.17 |
| 3.90 | 6.53 | 0.90 |
| 4.00 | 2.90 | 0.79 |
| 4.10 | 1.27 | 0.88 |
| 4.20 | 1.05 | 1.03 |
| 4.30 | 0.99 | 1.19 |
| 4.40 | 0.56 | 1.08 |
| 4.50 | 0.07 | 0.89 |
| 4.60 | −0.32 | 0.72 |
| 4.70 | −0.84 | 0.42 |
| 4.80 | −1.55 | −0.07 |
| 4.90 | −2.21 | −0.60 |
| 5.00 | −2.34 | −0.94 |
| 5.10 | −1.55 | −0.83 |
| 5.20 | 0.60 | −0.21 |
| 5.30 | 3.28 | 0.56 |
| 5.40 | 3.67 | 0.87 |
| 5.50 | 3.56 | 0.84 |
| 5.60 | 3.56 | 0.81 |
| 5.70 | 2.21 | 0.82 |
| 5.80 | 1.27 | 1.09 |
| 5.90 | −0.01 | 0.67 |
| 6.00 | −1.17 | 0.05 |
| 6.10 | −1.95 | −0.52 |
| 6.20 | −2.50 | −1.09 |
| 6.30 | −2.51 | −1.50 |
| 6.40 | −1.71 | −1.51 |
| 6.50 | −1.24 | −1.18 |
| 6.60 | −0.89 | −0.63 |
| 6.70 | 0.27 | 0.10 |
| 6.80 | 0.73 | 0.67 |
| 6.90 | 0.28 | 0.81 |
| 7.00 | −0.35 | 0.33 |
| 7.10 | −1.64 | −0.66 |
| 7.20 | −2.84 | −1.47 |
| 7.30 | −2.82 | −1.52 |
| 7.40 | −2.11 | −1.07 |
| 7.50 | −1.58 | −0.49 |
| 7.60 | −0.35 | 0.38 |
| 7.70 | 1.59 | 1.25 |
| 7.80 | 0.65 | 1.05 |
| 7.90 | −0.17 | 0.65 |
| 8.00 | −0.62 | 0.33 |

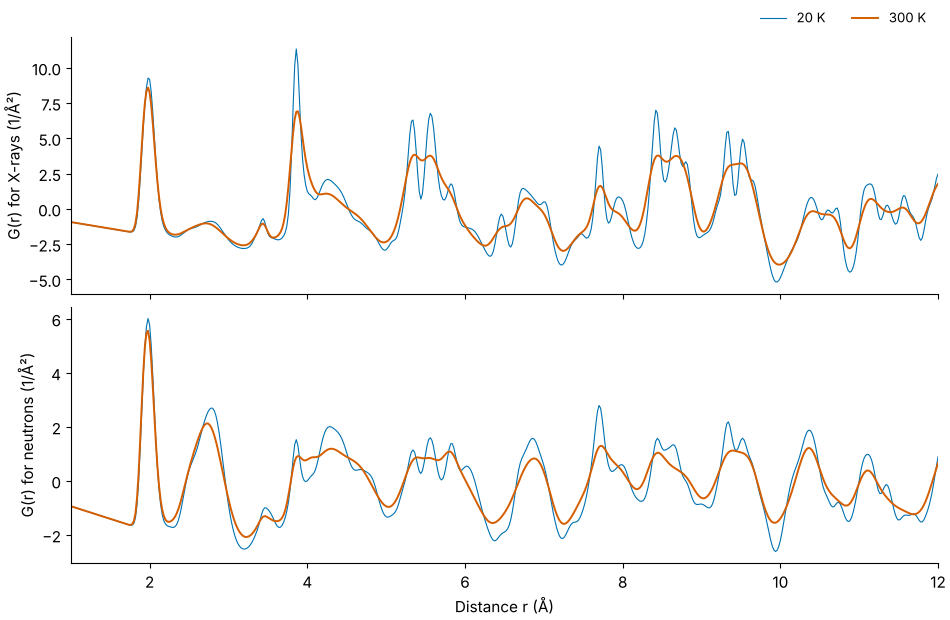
The reduced pair distribution function of F3 at 20 and 300 K, weighted for X-rays and for neutrons. The peaks' widths come from harmonic vibration alone, with no instrument's blur.

#### Kinetic energies and isotopes

An atom's kinetic energy K is half of its share of every mode's energy, and its mean force constant is its mass times its mean square angular frequency. K exceeds the classical 3kT/2 by an amount that, when hot, goes as the force constant over the mass, so among one element's sites the stiffest draws the heavy isotopes most. Modes too soft to count elsewhere are given their classical energy here. For a nominal isotope one unit heavier than the element's mean mass m, whether or not it has one, ln β = (K/kT − 3/2)/(m + 1), to first order in the mass. For the first site below at 300 K that is (46.939/25.852 − 1.5)/(19.00 + 1) = 15.79×10⁻³. Between two phases at equilibrium the difference of their 1000 ln β is the vibrational part of the fractionation, per thousand. In the heaviest elements the nucleus's size matters more.

| Element | Atoms | Nearest neighbour (Å) | K at 20 K (meV) | K at 300 K | K at 600 K | Force constant (N/m) | 1000 ln β at 300 K | At 600 K |
| --- | --- | --- | --- | --- | --- | --- | --- | --- |
| F | 1 | 1.964 | 25.815 | 46.939 | 81.966 | 137 | 15.79 | 4.27 |
| F | 2 | 1.918 | 28.507 | 47.684 | 82.347 | 148 | 17.23 | 4.63 |
| F | 2 | 2.001 | 32.561 | 49.029 | 82.990 | 167 | 19.83 | 5.26 |
| F | 1 | 1.982 | 28.676 | 47.623 | 82.289 | 146 | 17.11 | 4.58 |
| F | 2 | 1.999 | 31.269 | 48.229 | 82.559 | 154 | 18.28 | 4.84 |
| F | 1 | 1.921 | 28.428 | 47.594 | 82.285 | 146 | 17.05 | 4.57 |
| F | 2 | 1.975 | 28.675 | 47.390 | 82.142 | 141 | 16.66 | 4.44 |
| F | 2 | 1.985 | 28.077 | 46.852 | 81.830 | 131 | 15.62 | 4.13 |
| F | 2 | 1.919 | 28.131 | 47.675 | 82.354 | 149 | 17.21 | 4.64 |
| F | 1 | 1.892 | 27.793 | 47.580 | 82.315 | 148 | 17.02 | 4.60 |
| F | 2 | 2.015 | 30.698 | 48.180 | 82.556 | 154 | 18.19 | 4.84 |
| F | 2 | 1.976 | 30.156 | 47.973 | 82.425 | 150 | 17.79 | 4.71 |
| F | 2 | 1.969 | 28.801 | 47.093 | 81.956 | 135 | 16.08 | 4.26 |
| F | 2 | 1.909 | 28.959 | 48.027 | 82.551 | 155 | 17.89 | 4.83 |
| F | 1 | 1.928 | 27.148 | 47.222 | 82.105 | 141 | 16.33 | 4.40 |
| F | 1 | 1.956 | 27.858 | 47.145 | 82.022 | 138 | 16.18 | 4.32 |
| Co | 1 | 1.975 | 20.989 | 43.031 | 79.739 | 206 | 2.74 | 0.70 |
| Co | 1 | 1.997 | 20.645 | 42.859 | 79.647 | 197 | 2.63 | 0.67 |
| Co | 1 | 2.047 | 18.694 | 42.163 | 79.285 | 163 | 2.18 | 0.56 |
| Mo | 1 | 1.982 | 25.917 | 45.775 | 81.233 | 570 | 2.79 | 0.73 |
| Mo | 1 | 1.909 | 25.572 | 46.289 | 81.571 | 626 | 3.00 | 0.80 |
| Mo | 1 | 1.921 | 25.670 | 45.929 | 81.335 | 587 | 2.85 | 0.75 |
| Mo | 1 | 1.956 | 26.150 | 46.186 | 81.472 | 608 | 2.96 | 0.78 |
| Mo | 1 | 1.892 | 25.171 | 46.094 | 81.462 | 609 | 2.92 | 0.78 |

### Limits

As a test, six supercells were drawn from the harmonic phonons' own distribution of displacements, with zero-point motion. This is the rms force that the harmonic constants miss in them, as a share of the whole, at the first of 100, 300 and 600 K where it passes 40%. A large share need not shift an element's mean frequency much.

| T (K) | All atoms of F3 | F | Co | Mo |
| --- | --- | --- | --- | --- |
| 300 | 39% | 41% | 46% | 32% |
| 600 | 54% | 59% | 57% | 42% |

The motion is harmonic, so the peaks are symmetric. These values have no error bar of their own. With the force constants interpolated between the supercell's own wave vectors, F3 has imaginary modes down to 0.48i THz, which are left out of any sum that meets them. At q = (0, 0, −1/2) in the conventional cell's reciprocal axes, interpolation gives 0.48i THz, and a supercell that holds that wave vector gives 0.50i THz. So the structure may distort when cold, and values that hang on the lowest modes are unsure. The potential has no spins, so magnetic order, its heat capacity and its coupling to the lattice are left out. In F3 54% of the rms force at 600 K isn't harmonic, so its values at that temperature and above are rough. For Co in F3 46% of the rms force isn't harmonic at 300 K, so that element's motion is rough from there. No separate long-range electric term is added to the phonons, so the splitting of longitudinal from transverse optical modes is missing at Γ and rough near it. A shell ends at the widest gap in its distances that begins within 1.35 times the shortest. For loose contacts a small change of structure can move that end far, so their counts and means can't be compared between polymorphs. The F–F contacts stop at 2.300 Å, and the next is at 2.430 Å.
